# Simulated properties of PtPb3Cl10, polymorph S35

The nominal charges in PtPb3Cl10 are Pt +4, Pb +2 and Cl -1. A structure search gave the polymorphs and their orderings their names. “The learned potential” is the interatomic potential of that search. These logs supplement a report on the compound, whose other calculations supply the inputs that aren't derived here.

S35, an ordered state, as relaxed in r²SCAN+rVV10 with no U, in fractional coordinates:
P-1; a 9.235, b 11.441, c 14.936, α 75.4, β 75.4, γ 86.0
Pt 1c 0.000 0.500 0.000
Pt 2i 0.263 0.250 0.489
Pt 1d 0.500 0.000 0.000
Pb 2i 0.130 0.348 0.749
Pb 2i 0.382 0.152 0.235
Pb 2i 0.197 0.869 0.600
Pb 2i 0.445 0.631 0.102
Pb 2i 0.286 0.629 0.419
Pb 2i 0.035 0.877 0.904
Cl 2i 0.871 0.363 0.959
Cl 2i 0.486 0.932 0.163
Cl 2i 0.743 0.653 0.668
Cl 2i 0.734 0.845 0.354
Cl 2i 0.785 0.545 0.106
Cl 2i 0.924 0.880 0.503
Cl 2i 0.058 0.350 0.124
Cl 2i 0.336 0.158 0.030
Cl 2i 0.551 0.619 0.520
Cl 2i 0.701 0.122 0.980
Cl 2i 0.083 0.383 0.545
Cl 2i 0.443 0.118 0.432
Cl 2i 0.161 0.629 0.627
Cl 2i 0.314 0.867 0.399
Cl 2i 0.453 0.384 0.103
Cl 2i 0.929 0.927 0.738
Cl 2i 0.101 0.126 0.881
Cl 2i 0.185 0.670 0.247
Cl 2i 0.550 0.627 0.270
Cl 2i 0.297 0.831 0.778
Pt has 6 Cl at 2.31–2.33 Å; Pb has 6 to 8 Cl at 2.68–3.32 Å (uncounted ones from 3.32).
By those neighbours, no two Pt share an anion; the Pb polyhedra share corners and edges with one another and form a three-dimensional network. All the bonds between cations and anions together form a three-dimensional network.

A calculation below may use another cell or other axes, or relax the structure again.

## Thermal expansion and heat capacity of polymorph S35

The phonons here are calculated in the learned interatomic potential that was used for the structure search.

A harmonic crystal doesn't expand. A real one does because its frequencies change with strain, so that straining it can lower the phonons' free energy at the cost of some elastic energy. Two routes are taken. The first expands to first order about the static structure, which gives every direction. The second finds the least of the free energy over several volumes, which also gives the bulk modulus against temperature, but it keeps the static shape of the cell at each volume. Neither includes the change of frequency that the phonons' own amplitudes bring.

### Polymorph S35

The structure (P-1, 56 atoms) was taken from DFT and relaxed again in the learned potential, since phonons need a structure at rest in the forces that are used. Its volume went from 26.392 to 26.011 Å³ per atom, a change of −1.4%, and the furthest that an atom moved within the cell was 0.145 Å. The conventional cell is then a = 9.170, b = 11.314 and c = 14.900 Å, with α = 76.7°, β = 75.6° and γ = 85.8°.

The force constants come from moving each of the 56 atoms of the primitive cell by ±0.02 Å along three axes, in a supercell of 280 atoms whose shortest repeat is 20.2 Å. On a mesh of 8×6×6 wave vectors, which avoids Γ, the frequencies reach 11.05 THz and average 4.42 THz. The lowest is 0.04 THz, so none is imaginary.

The mesh's modes are spread as follows, per atom of the crystal. Each mode is divided among the elements by their shares of its kinetic energy.

| Frequency (THz) | All | Cl | Pt | Pb |
| --- | --- | --- | --- | --- |
| 0.00 to 0.37 | 0.0109 | 0.0028 | 0.0013 | 0.0069 |
| 0.37 to 0.74 | 0.0869 | 0.0184 | 0.0062 | 0.0623 |
| 0.74 to 1.11 | 0.1923 | 0.0400 | 0.0105 | 0.1418 |
| 1.11 to 1.47 | 0.1966 | 0.0722 | 0.0208 | 0.1035 |
| 1.47 to 1.84 | 0.2139 | 0.0905 | 0.0310 | 0.0925 |
| 1.84 to 2.21 | 0.1970 | 0.0844 | 0.0211 | 0.0915 |
| 2.21 to 2.58 | 0.1905 | 0.1272 | 0.0141 | 0.0492 |
| 2.58 to 2.95 | 0.1597 | 0.1166 | 0.0050 | 0.0381 |
| 2.95 to 3.32 | 0.0940 | 0.0765 | 0.0012 | 0.0163 |
| 3.32 to 3.68 | 0.0991 | 0.0914 | 0.0008 | 0.0069 |
| 3.68 to 4.05 | 0.0775 | 0.0709 | 0.0008 | 0.0058 |
| 4.05 to 4.42 | 0.1277 | 0.1213 | 0.0033 | 0.0031 |
| 4.42 to 4.79 | 0.1250 | 0.1201 | 0.0027 | 0.0022 |
| 4.79 to 5.16 | 0.1672 | 0.1598 | 0.0030 | 0.0044 |
| 5.16 to 5.53 | 0.2015 | 0.1860 | 0.0114 | 0.0041 |
| 5.53 to 5.90 | 0.1519 | 0.1361 | 0.0131 | 0.0027 |
| 5.90 to 6.26 | 0.0980 | 0.0882 | 0.0076 | 0.0022 |
| 6.26 to 6.63 | 0.0671 | 0.0626 | 0.0022 | 0.0023 |
| 6.63 to 7.00 | 0.0714 | 0.0678 | 0.0005 | 0.0031 |
| 7.00 to 7.37 | 0.0414 | 0.0378 | 0.0002 | 0.0034 |
| 7.37 to 7.74 | 0.0017 | 0.0016 | 0.0000 | 0.0002 |
| 9.58 to 9.95 | 0.0196 | 0.0196 | 0.0000 | 0.0000 |
| 9.95 to 10.32 | 0.1528 | 0.1348 | 0.0179 | 0.0001 |
| 10.32 to 10.69 | 0.1582 | 0.1289 | 0.0291 | 0.0002 |
| 10.69 to 11.05 | 0.0980 | 0.0874 | 0.0105 | 0.0001 |

#### Heat capacity and entropy

With x = hν/kT, a mode adds k·x²eˣ/(eˣ − 1)² to the heat capacity, k[x/(eˣ − 1) − ln(1 − e⁻ˣ)] to the entropy, and hν/2 + kT ln(1 − e⁻ˣ) to the free energy. These are averaged over the mesh, and given per atom. The mean square frequency is 28.67 THz², which corresponds to a Debye temperature of (h/k)·√(5⟨ν²⟩/3) = 332 K.

| T (K) | Free energy (meV) | Energy (meV) | Entropy (k) | Cv (k) | Cv (J/(g K)) |
| --- | --- | --- | --- | --- | --- |
| 0 | 27.44 | 27.44 | 0.0000 | 0.0000 | 0.0000 |
| 30 | 27.02 | 28.24 | 0.4714 | 0.7570 | 0.0752 |
| 40 | 26.50 | 29.01 | 0.7276 | 1.0314 | 0.1025 |
| 50 | 25.76 | 30.01 | 0.9843 | 1.2736 | 0.1266 |
| 75 | 22.97 | 33.29 | 1.5965 | 1.7491 | 0.1738 |
| 100 | 18.93 | 37.43 | 2.1474 | 2.0758 | 0.2063 |
| 125 | 13.77 | 42.16 | 2.6364 | 2.3018 | 0.2288 |
| 150 | 7.61 | 47.30 | 3.0709 | 2.4605 | 0.2445 |
| 200 | −7.27 | 58.37 | 3.8086 | 2.6572 | 0.2641 |
| 250 | −25.02 | 70.08 | 4.4144 | 2.7663 | 0.2749 |
| 300 | −45.17 | 82.15 | 4.9250 | 2.8317 | 0.2814 |
| 350 | −67.36 | 94.45 | 5.3649 | 2.8734 | 0.2856 |
| 400 | −91.32 | 106.89 | 5.7505 | 2.9015 | 0.2884 |
| 450 | −116.85 | 119.44 | 6.0935 | 2.9213 | 0.2903 |
| 500 | −143.78 | 132.06 | 6.4020 | 2.9357 | 0.2918 |
| 600 | −201.33 | 157.45 | 6.9391 | 2.9548 | 0.2937 |
| 700 | −263.15 | 182.96 | 7.3956 | 2.9665 | 0.2948 |
| 800 | −328.62 | 208.56 | 7.7922 | 2.9742 | 0.2956 |
| 900 | −397.31 | 234.21 | 8.1428 | 2.9795 | 0.2961 |
| 1000 | −468.86 | 259.91 | 8.4570 | 2.9833 | 0.2965 |

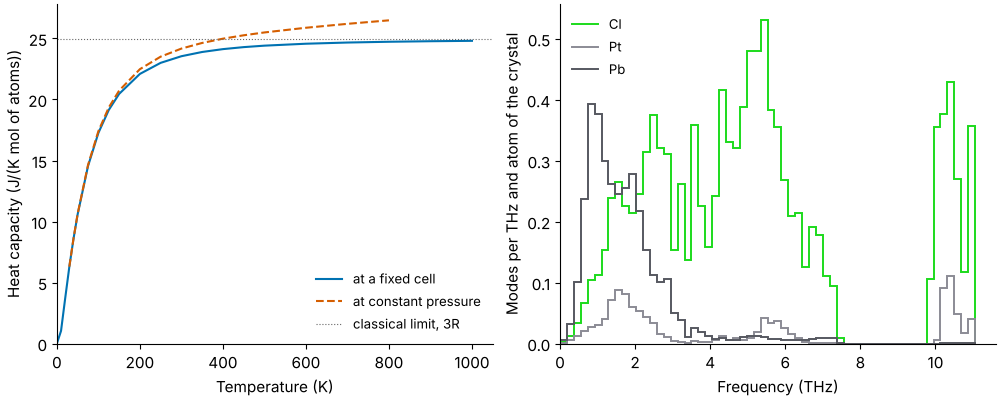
The lattice's heat capacity in S35 (left), and the density of the phonons from which it comes, divided among the elements by their shares of each mode's kinetic energy (right). The curve at constant pressure ends before the strain from warming passes 1.7% in the mean or 3% in one direction.

#### Stiffness

The cell was strained by ±0.6% in each of the six Voigt directions, with shears as engineering strains, and its atoms were relaxed each time. x, y and z are the Cartesian axes in which the conventional cell's unit vectors are a = (1.000, 0.000, 0.000), b = (0.073, 0.997, 0.000), c = (0.249, 0.213, 0.945). Stresses are in GPa, and positive in tension.

| Strain | xx | yy | zz | yz | xz | xy | Energy (meV/atom) | Largest shift (Å) |
| --- | --- | --- | --- | --- | --- | --- | --- | --- |
| +xx | 0.288 | 0.100 | 0.103 | 0.020 | −0.018 | 0.017 | 0.144 | 0.021 |
| −xx | −0.309 | −0.104 | −0.106 | −0.020 | 0.017 | −0.018 | 0.150 | 0.022 |
| +yy | 0.099 | 0.231 | 0.104 | 0.001 | 0.016 | 0.030 | 0.114 | 0.025 |
| −yy | −0.104 | −0.256 | −0.110 | −0.003 | −0.014 | −0.035 | 0.125 | 0.025 |
| +zz | 0.102 | 0.104 | 0.265 | 0.056 | −0.006 | 0.000 | 0.133 | 0.029 |
| −zz | −0.105 | −0.111 | −0.271 | −0.053 | 0.003 | −0.003 | 0.135 | 0.042 |
| +yz | 0.020 | 0.003 | 0.057 | 0.054 | −0.010 | 0.009 | 0.028 | 0.016 |
| −yz | −0.020 | −0.002 | −0.057 | −0.053 | 0.010 | −0.008 | 0.026 | 0.016 |
| +xz | −0.018 | 0.014 | −0.008 | −0.010 | 0.063 | 0.010 | 0.031 | 0.012 |
| −xz | 0.017 | −0.015 | 0.007 | 0.009 | −0.063 | −0.010 | 0.031 | 0.012 |
| +xy | 0.017 | 0.032 | 0.000 | 0.009 | 0.010 | 0.060 | 0.031 | 0.011 |
| −xy | −0.019 | −0.033 | 0.000 | −0.008 | −0.010 | −0.062 | 0.030 | 0.011 |

Each column of the stiffness is the difference between two such stresses over 0.012. So C₁₁ = (0.288 − (−0.309))/0.012 = 49.8 GPa. Making the matrix symmetric and giving it the relaxed structure's symmetry changes no entry by more than 0.3 GPa.

| C (GPa) | xx | yy | zz | yz | xz | xy |
| --- | --- | --- | --- | --- | --- | --- |
| xx | 49.8 | 16.9 | 17.3 | 3.3 | −2.9 | 2.9 |
| yy | 16.9 | 40.6 | 17.9 | 0.4 | 2.5 | 5.4 |
| zz | 17.3 | 17.9 | 44.7 | 9.3 | −1.0 | 0.1 |
| yz | 3.3 | 0.4 | 9.3 | 8.9 | −1.6 | 1.4 |
| xz | −2.9 | 2.5 | −1.0 | −1.6 | 10.5 | 1.6 |
| xy | 2.9 | 5.4 | 0.1 | 1.4 | 1.6 | 10.2 |

Its least eigenvalue is 4.8 GPa, so it resists every strain. Its inverse is the compliance S, and one over the sum of S's upper left nine entries is the static bulk modulus under even pressure, 23.8 GPa.

#### Grüneisen parameters

The force constants were calculated again in each of the twelve strained cells. A mode with eigenvector e and angular frequency ω then has γᵢ = −⟨e|∂D/∂εᵢ|e⟩/(2ω²) = −∂ln ω/∂εᵢ, where D is the dynamical matrix, and its volume parameter is the mean of γ along x, y and z. The optical modes at Γ are these. Modes within 0.005 THz share their mean. No separate long-range electric term is added to the phonons, so the splitting of longitudinal from transverse optical modes is missing at Γ and rough near it.

| Mode | THz | Mostly | γ xx | γ yy | γ zz | γ volume |
| --- | --- | --- | --- | --- | --- | --- |
| 4 | 0.59 | Pb 66% | −1.71 | 1.08 | −0.78 | −0.47 |
| 5 | 0.63 | Pb 74% | 3.01 | 0.50 | 4.28 | 2.59 |
| 6 | 0.72 | Pb 71% | −1.52 | 2.75 | 0.11 | 0.44 |
| 7 | 0.76 | Pb 87% | 1.70 | 2.61 | 4.24 | 2.85 |
| 8 | 0.78 | Pb 72% | 1.66 | 0.06 | −0.93 | 0.26 |
| 9 | 0.82 | Pb 80% | 1.74 | 0.75 | 1.68 | 1.39 |
| 10 | 0.87 | Pb 79% | 3.68 | 1.06 | −0.30 | 1.48 |
| 11 | 0.87 | Pb 52% | 0.82 | 1.62 | 1.89 | 1.44 |
| 12 | 0.90 | Pb 84% | 1.54 | 0.90 | 1.88 | 1.44 |
| 13 | 0.92 | Pb 67% | 1.60 | 1.88 | 2.63 | 2.04 |
| 14 | 0.97 | Pb 61% | 0.62 | 2.13 | 0.34 | 1.03 |
| 15 | 1.04 | Pb 72% | 0.21 | 1.12 | 3.53 | 1.62 |
| 16 | 1.06 | Pb 84% | 1.07 | 1.46 | 2.79 | 1.77 |
| 17 | 1.08 | Pb 67% | 1.57 | 3.53 | 1.31 | 2.14 |
| 18 | 1.12 | Cl 40% | 1.92 | 0.97 | 1.07 | 1.32 |
| 19 | 1.20 | Pb 58% | 1.96 | 2.32 | 3.30 | 2.53 |
| 20 | 1.24 | Pb 68% | 4.78 | 1.98 | 1.90 | 2.89 |
| 21 | 1.26 | Pb 77% | 1.98 | 1.71 | 1.04 | 1.58 |
| 22 | 1.29 | Pb 53% | 3.62 | 2.03 | 1.15 | 2.27 |
| 23 | 1.37 | Cl 54% | 1.84 | −1.05 | 1.84 | 0.88 |
| 24 | 1.39 | Pb 40% | 3.44 | 1.85 | 2.45 | 2.58 |
| 25 | 1.39 | Cl 60% | 3.44 | 1.85 | 2.45 | 2.58 |
| 26 | 1.41 | Pb 41% | 4.67 | 1.99 | 2.19 | 2.95 |
| 27 | 1.42 | Pb 68% | 4.22 | 1.97 | 1.49 | 2.56 |
| 28 | 1.48 | Cl 62% | 1.56 | 2.21 | 1.28 | 1.68 |
| 29 | 1.48 | Cl 41% | 1.56 | 2.21 | 1.28 | 1.68 |
| 30 | 1.57 | Cl 46% | 3.27 | 0.98 | 1.89 | 2.05 |
| 31 | 1.58 | Pb 50% | 0.91 | 1.43 | 1.15 | 1.16 |
| 32 | 1.61 | Cl 76% | 3.48 | 3.04 | 2.21 | 2.91 |
| 33 | 1.66 | Pb 50% | −0.71 | 1.78 | 0.30 | 0.46 |
| 34 | 1.69 | Pb 43% | 0.12 | 2.08 | 1.48 | 1.23 |
| 35 | 1.69 | Pb 78% | 0.12 | 2.08 | 1.48 | 1.23 |
| 36 | 1.72 | Pb 57% | 1.40 | 1.13 | 0.41 | 0.98 |
| 37 | 1.72 | Cl 44% | 1.40 | 1.13 | 0.41 | 0.98 |
| 38 | 1.77 | Pb 38% | −0.19 | 2.53 | 1.40 | 1.25 |
| 39 | 1.84 | Pb 59% | 1.58 | 1.87 | 3.23 | 2.23 |
| 40 | 1.85 | Pb 44% | 1.28 | 1.90 | 1.04 | 1.41 |
| 41 | 1.88 | Pb 58% | 1.10 | 1.22 | 1.32 | 1.21 |
| 42 | 1.88 | Pb 53% | 1.10 | 1.22 | 1.32 | 1.21 |
| 43 | 1.92 | Pb 66% | 1.68 | 1.38 | 2.14 | 1.73 |
| 44 | 1.93 | Cl 43% | 1.60 | 2.08 | 1.16 | 1.61 |
| 45 | 1.97 | Pb 62% | 1.67 | 1.49 | 2.02 | 1.72 |
| 46 | 2.01 | Pb 58% | 1.30 | 1.18 | 1.55 | 1.34 |
| 47 | 2.09 | Pb 63% | 2.03 | 1.44 | 1.79 | 1.75 |
| 48 | 2.14 | Cl 56% | 3.37 | 0.83 | 0.83 | 1.68 |
| 49 | 2.16 | Cl 55% | 1.00 | 1.66 | 1.15 | 1.27 |
| 50 | 2.21 | Cl 67% | 1.25 | 1.19 | 1.33 | 1.25 |
| 51 | 2.22 | Pb 57% | 1.25 | 1.19 | 1.33 | 1.25 |
| 52 | 2.26 | Cl 53% | 2.47 | 2.65 | 1.42 | 2.18 |
| 53 | 2.27 | Cl 75% | 2.12 | 1.14 | 0.68 | 1.31 |
| 54 | 2.32 | Cl 58% | 2.41 | 0.93 | 1.54 | 1.63 |
| 55 | 2.35 | Pb 61% | 1.98 | 0.84 | 1.22 | 1.35 |
| 56 | 2.41 | Cl 89% | 2.29 | 1.38 | 0.84 | 1.50 |
| 57 | 2.42 | Cl 65% | 2.11 | 1.71 | 2.43 | 2.08 |
| 58 | 2.43 | Cl 78% | 1.34 | 1.45 | 1.87 | 1.55 |
| 59 | 2.45 | Cl 79% | 3.53 | 0.85 | 1.98 | 2.12 |
| 60 | 2.46 | Pb 61% | 1.47 | 1.72 | 1.35 | 1.51 |
| 61 | 2.50 | Cl 57% | 2.72 | 1.88 | 1.30 | 1.97 |
| 62 | 2.54 | Cl 85% | 3.00 | 1.54 | 2.32 | 2.29 |
| 63 | 2.60 | Cl 81% | 2.59 | 0.97 | 1.20 | 1.59 |
| 64 | 2.61 | Cl 71% | 2.46 | 1.27 | 3.34 | 2.35 |
| 65 | 2.71 | Cl 87% | 3.08 | 1.04 | 1.24 | 1.79 |
| 66 | 2.73 | Cl 78% | 2.46 | 1.63 | 1.27 | 1.79 |
| 67 | 2.74 | Cl 83% | 2.37 | 1.53 | 1.87 | 1.92 |
| 68 | 2.77 | Cl 81% | 1.84 | 1.21 | 1.48 | 1.51 |
| 69 | 2.82 | Cl 78% | 2.84 | 0.74 | 1.18 | 1.59 |
| 70 | 2.87 | Cl 70% | 2.80 | 1.11 | 1.80 | 1.90 |
| 71 | 2.98 | Cl 78% | 3.34 | 1.46 | 1.91 | 2.24 |
| 72 | 3.00 | Cl 83% | 3.18 | 1.33 | 1.38 | 1.96 |
| 73 | 3.18 | Cl 79% | 0.92 | 1.82 | 1.70 | 1.48 |
| 74 | 3.20 | Cl 80% | 1.46 | 1.06 | 1.65 | 1.39 |
| 75 | 3.29 | Cl 94% | 1.38 | 1.65 | 2.39 | 1.81 |
| 76 | 3.33 | Cl 86% | 0.95 | 1.22 | 1.49 | 1.22 |
| 77 | 3.51 | Cl 90% | 0.30 | 0.75 | 2.94 | 1.33 |
| 78 | 3.60 | Cl 91% | 0.82 | 0.69 | 2.79 | 1.43 |
| 79 | 3.61 | Cl 90% | 1.86 | 1.71 | 3.70 | 2.43 |
| 80 | 3.64 | Cl 91% | 1.11 | 1.64 | 3.24 | 2.00 |
| 81 | 3.70 | Cl 94% | 1.10 | 1.47 | 3.80 | 2.12 |
| 82 | 3.75 | Cl 93% | 0.84 | 0.60 | 3.43 | 1.62 |
| 83 | 3.78 | Cl 92% | 0.68 | 0.71 | 3.30 | 1.56 |
| 84 | 3.87 | Cl 93% | 0.55 | 1.10 | 2.03 | 1.23 |
| 85 | 3.89 | Cl 91% | 0.82 | 0.82 | 2.20 | 1.28 |
| 86 | 3.97 | Cl 91% | 0.93 | 0.55 | 2.11 | 1.20 |
| 87 | 3.99 | Cl 91% | 0.87 | 0.28 | 2.01 | 1.05 |
| 88 | 4.06 | Cl 96% | 1.00 | 0.87 | 2.55 | 1.47 |
| 89 | 4.18 | Cl 96% | 0.62 | 0.85 | 1.08 | 0.85 |
| 90 | 4.22 | Cl 95% | 0.55 | 0.30 | 0.89 | 0.58 |
| 91 | 4.27 | Cl 97% | 0.47 | 0.85 | 0.90 | 0.74 |
| 92 | 4.28 | Cl 94% | 0.31 | 1.03 | 0.94 | 0.76 |
| 93 | 4.42 | Cl 94% | 0.43 | 0.26 | 0.88 | 0.53 |
| 94 | 4.44 | Cl 94% | 0.85 | 0.58 | 0.80 | 0.74 |
| 95 | 4.47 | Cl 95% | 1.26 | 0.53 | 1.06 | 0.95 |
| 96 | 4.59 | Cl 99% | 0.91 | 0.38 | 0.87 | 0.72 |
| 97 | 4.61 | Cl 97% | 0.95 | 0.70 | 0.75 | 0.80 |
| 98 | 4.64 | Cl 99% | 0.87 | 0.56 | 0.77 | 0.73 |
| 99 | 4.74 | Cl 91% | 0.99 | 0.82 | 0.65 | 0.82 |
| 100 | 4.80 | Cl 95% | 0.69 | 0.71 | 1.30 | 0.90 |
| 101 | 4.83 | Cl 97% | 0.49 | 0.45 | 0.71 | 0.55 |
| 102 | 4.86 | Cl 97% | 0.87 | 0.45 | 0.61 | 0.64 |
| 103 | 4.95 | Cl 96% | 0.79 | 0.55 | 1.60 | 0.98 |
| 104 | 4.96 | Cl 94% | 0.70 | 0.01 | 1.15 | 0.62 |
| 105 | 5.00 | Cl 97% | 0.78 | 0.76 | 1.55 | 1.03 |
| 106 | 5.07 | Cl 97% | 0.64 | 0.98 | 1.45 | 1.02 |
| 107 | 5.08 | Cl 96% | 1.02 | 0.45 | 1.82 | 1.10 |
| 108 | 5.09 | Cl 96% | 0.86 | 0.61 | 1.44 | 0.97 |
| 109 | 5.11 | Cl 95% | 0.56 | 1.00 | 1.22 | 0.93 |
| 110 | 5.16 | Cl 86% | 0.34 | 0.07 | 0.74 | 0.38 |
| 111 | 5.20 | Cl 98% | 0.71 | 0.82 | 1.25 | 0.93 |
| 112 | 5.24 | Cl 89% | 0.72 | 0.68 | 0.30 | 0.57 |
| 113 | 5.28 | Cl 93% | 0.61 | 0.38 | 0.79 | 0.59 |
| 114 | 5.29 | Cl 95% | 0.82 | 0.70 | 1.21 | 0.91 |
| 115 | 5.30 | Cl 91% | 0.69 | 0.27 | 0.46 | 0.47 |
| 116 | 5.37 | Cl 99% | 0.66 | 0.86 | 1.07 | 0.86 |
| 117 | 5.40 | Cl 97% | 0.85 | 0.96 | 0.92 | 0.91 |
| 118 | 5.42 | Cl 92% | 0.28 | 0.80 | 0.63 | 0.57 |
| 119 | 5.44 | Cl 99% | 0.85 | 0.98 | 0.92 | 0.91 |
| 120 | 5.45 | Cl 88% | 0.50 | 0.58 | 0.75 | 0.61 |
| 121 | 5.52 | Cl 80% | 0.63 | 0.69 | 0.32 | 0.55 |
| 122 | 5.56 | Cl 81% | 0.68 | 0.36 | 0.61 | 0.55 |
| 123 | 5.61 | Cl 98% | 0.58 | 0.87 | 0.71 | 0.72 |
| 124 | 5.65 | Cl 88% | 0.34 | 0.33 | 0.59 | 0.42 |
| 125 | 5.67 | Cl 98% | 0.76 | 0.70 | 0.69 | 0.72 |
| 126 | 5.74 | Cl 88% | 0.95 | 0.71 | 0.39 | 0.69 |
| 127 | 5.80 | Cl 88% | 0.72 | 0.97 | 0.56 | 0.75 |
| 128 | 5.83 | Cl 84% | 0.70 | 0.86 | 0.18 | 0.58 |
| 129 | 5.91 | Cl 89% | 0.58 | 0.76 | 0.49 | 0.61 |
| 130 | 5.96 | Cl 89% | 0.61 | 0.68 | 0.85 | 0.71 |
| 131 | 5.99 | Cl 87% | 0.68 | 0.34 | 0.48 | 0.50 |
| 132 | 6.11 | Cl 90% | 0.34 | 0.68 | 0.41 | 0.48 |
| 133 | 6.20 | Cl 93% | 1.23 | 0.67 | 0.59 | 0.83 |
| 134 | 6.23 | Cl 91% | 1.47 | 0.67 | 0.86 | 1.00 |
| 135 | 6.31 | Cl 89% | 0.23 | 0.54 | 0.21 | 0.33 |
| 136 | 6.43 | Cl 94% | 0.41 | 0.18 | −0.12 | 0.16 |
| 137 | 6.50 | Cl 96% | 1.45 | 0.10 | 0.04 | 0.53 |
| 138 | 6.66 | Cl 97% | 0.65 | 0.63 | 0.30 | 0.53 |
| 139 | 6.80 | Cl 96% | 1.62 | 0.39 | 0.27 | 0.76 |
| 140 | 6.80 | Cl 95% | 0.98 | 0.31 | 0.18 | 0.49 |
| 141 | 6.85 | Cl 94% | 0.79 | 0.81 | −0.14 | 0.49 |
| 142 | 7.06 | Cl 92% | 0.71 | 0.99 | −0.04 | 0.55 |
| 143 | 7.14 | Cl 93% | 0.95 | 0.81 | 0.02 | 0.59 |
| 144 | 7.19 | Cl 94% | 0.79 | 0.23 | 0.02 | 0.34 |
| 145 | 9.89 | Cl 100% | 0.04 | 0.32 | 0.37 | 0.24 |
| 146 | 9.95 | Cl 100% | 0.12 | 0.19 | 0.46 | 0.26 |
| 147 | 9.98 | Cl 100% | 0.05 | 0.17 | 0.50 | 0.24 |
| 148 | 10.00 | Cl 100% | 0.00 | 0.20 | 0.20 | 0.13 |
| 149 | 10.10 | Cl 72% | 0.70 | 0.79 | 0.20 | 0.56 |
| 150 | 10.12 | Cl 100% | 0.49 | 0.58 | 0.21 | 0.42 |
| 151 | 10.15 | Cl 72% | 0.35 | 0.69 | 0.15 | 0.40 |
| 152 | 10.19 | Cl 70% | 0.55 | 0.69 | 0.35 | 0.53 |
| 153 | 10.20 | Cl 95% | 0.68 | 0.67 | 0.30 | 0.55 |
| 154 | 10.27 | Cl 73% | 0.03 | 0.21 | 0.54 | 0.26 |
| 155 | 10.32 | Cl 73% | 0.05 | 0.10 | 0.56 | 0.24 |
| 156 | 10.38 | Cl 100% | 0.51 | 0.57 | 0.49 | 0.52 |
| 157 | 10.39 | Cl 73% | 0.46 | 0.51 | 0.51 | 0.49 |
| 158 | 10.43 | Cl 72% | −0.02 | 0.24 | 0.51 | 0.24 |
| 159 | 10.46 | Cl 92% | 0.52 | 0.67 | 0.42 | 0.54 |
| 160 | 10.50 | Cl 73% | 0.01 | 0.24 | 0.35 | 0.20 |
| 161 | 10.63 | Cl 100% | 0.51 | 0.53 | 0.33 | 0.46 |
| 162 | 10.65 | Cl 76% | 0.49 | 0.44 | 0.91 | 0.62 |
| 163 | 10.71 | Cl 99% | 0.58 | 0.54 | 0.38 | 0.50 |
| 164 | 10.74 | Cl 83% | 0.67 | 0.86 | 0.66 | 0.73 |
| 165 | 10.98 | Cl 99% | 0.72 | 0.89 | 0.33 | 0.65 |
| 166 | 11.01 | Cl 76% | 0.72 | 1.19 | 0.17 | 0.69 |
| 167 | 11.01 | Cl 83% | 0.91 | 1.13 | 0.25 | 0.76 |
| 168 | 11.03 | Cl 94% | 0.83 | 0.94 | 0.07 | 0.61 |

Over the whole mesh, with the branches numbered by frequency at each wave vector:

| Branch | Range (THz) | Mean γ | Its standard deviation | Heat capacity at 300 K (k) | Mostly |
| --- | --- | --- | --- | --- | --- |
| 1 | 0.04 to 0.59 | 3.86 | 2.12 | 0.979 | Pb 67% |
| 2 | 0.14 to 0.69 | 2.97 | 1.02 | 0.999 | Pb 70% |
| 3 | 0.26 to 0.72 | 2.30 | 1.01 | 0.999 | Pb 71% |
| 4 | 0.48 to 0.76 | 2.05 | 0.67 | 0.999 | Pb 73% |
| 5 | 0.53 to 0.79 | 2.06 | 0.68 | 0.999 | Pb 73% |
| 6 | 0.61 to 0.81 | 2.01 | 0.71 | 0.999 | Pb 74% |
| 7 | 0.69 to 0.83 | 1.86 | 0.73 | 0.999 | Pb 75% |
| 8 | 0.73 to 0.87 | 1.86 | 0.58 | 0.999 | Pb 75% |
| 9 | 0.75 to 0.90 | 2.01 | 0.54 | 0.998 | Pb 75% |
| 10 | 0.79 to 0.95 | 1.95 | 0.60 | 0.998 | Pb 75% |
| 11 | 0.82 to 0.97 | 1.96 | 0.55 | 0.998 | Pb 74% |
| 12 | 0.87 to 1.00 | 1.96 | 0.46 | 0.998 | Pb 74% |
| 13 | 0.90 to 1.04 | 1.93 | 0.42 | 0.998 | Pb 73% |
| 14 | 0.95 to 1.07 | 1.87 | 0.43 | 0.998 | Pb 73% |
| 15 | 0.98 to 1.11 | 1.83 | 0.34 | 0.998 | Pb 72% |
| 16 | 1.02 to 1.15 | 1.80 | 0.39 | 0.998 | Pb 71% |
| 17 | 1.04 to 1.18 | 1.87 | 0.42 | 0.997 | Pb 67% |
| 18 | 1.10 to 1.22 | 1.87 | 0.35 | 0.997 | Pb 66% |
| 19 | 1.12 to 1.25 | 1.89 | 0.42 | 0.997 | Pb 59% |
| 20 | 1.16 to 1.29 | 1.96 | 0.46 | 0.997 | Pb 60% |
| 21 | 1.22 to 1.31 | 1.84 | 0.52 | 0.997 | Pb 55% |
| 22 | 1.24 to 1.34 | 1.77 | 0.47 | 0.996 | Pb 54% |
| 23 | 1.28 to 1.36 | 1.87 | 0.45 | 0.996 | Pb 48% |
| 24 | 1.31 to 1.39 | 1.84 | 0.42 | 0.996 | Pb 46% |
| 25 | 1.34 to 1.42 | 1.93 | 0.49 | 0.996 | Pb 46% |
| 26 | 1.36 to 1.46 | 1.86 | 0.45 | 0.996 | Pb 45% |
| 27 | 1.40 to 1.47 | 2.05 | 0.38 | 0.996 | Cl 46% |
| 28 | 1.45 to 1.52 | 1.86 | 0.45 | 0.995 | Cl 45% |
| 29 | 1.47 to 1.56 | 1.76 | 0.46 | 0.995 | Cl 46% |
| 30 | 1.51 to 1.57 | 1.86 | 0.47 | 0.995 | Cl 47% |
| 31 | 1.53 to 1.60 | 1.84 | 0.40 | 0.995 | Cl 45% |
| 32 | 1.55 to 1.63 | 1.79 | 0.38 | 0.995 | Cl 42% |
| 33 | 1.59 to 1.67 | 1.53 | 0.44 | 0.994 | Pb 43% |
| 34 | 1.62 to 1.71 | 1.57 | 0.36 | 0.994 | Cl 44% |
| 35 | 1.65 to 1.73 | 1.31 | 0.40 | 0.994 | Cl 43% |
| 36 | 1.67 to 1.76 | 1.47 | 0.32 | 0.994 | Pb 46% |
| 37 | 1.72 to 1.80 | 1.42 | 0.32 | 0.993 | Pb 44% |
| 38 | 1.74 to 1.83 | 1.55 | 0.30 | 0.993 | Pb 48% |
| 39 | 1.77 to 1.87 | 1.58 | 0.31 | 0.993 | Pb 47% |
| 40 | 1.81 to 1.88 | 1.59 | 0.30 | 0.993 | Pb 50% |
| 41 | 1.86 to 1.92 | 1.66 | 0.29 | 0.992 | Pb 53% |
| 42 | 1.88 to 1.95 | 1.66 | 0.26 | 0.992 | Pb 54% |
| 43 | 1.91 to 2.00 | 1.57 | 0.27 | 0.992 | Pb 50% |
| 44 | 1.92 to 2.02 | 1.34 | 0.24 | 0.992 | Pb 49% |
| 45 | 1.96 to 2.04 | 1.29 | 0.24 | 0.991 | Pb 46% |
| 46 | 2.00 to 2.09 | 1.34 | 0.24 | 0.991 | Pb 46% |
| 47 | 2.01 to 2.12 | 1.43 | 0.24 | 0.991 | Cl 45% |
| 48 | 2.07 to 2.17 | 1.41 | 0.22 | 0.990 | Cl 46% |
| 49 | 2.09 to 2.19 | 1.39 | 0.24 | 0.990 | Cl 48% |
| 50 | 2.13 to 2.22 | 1.42 | 0.22 | 0.990 | Cl 51% |
| 51 | 2.17 to 2.26 | 1.43 | 0.29 | 0.990 | Cl 55% |
| 52 | 2.21 to 2.30 | 1.29 | 0.20 | 0.989 | Cl 58% |
| 53 | 2.24 to 2.32 | 1.40 | 0.17 | 0.989 | Cl 61% |
| 54 | 2.29 to 2.36 | 1.46 | 0.17 | 0.989 | Cl 61% |
| 55 | 2.32 to 2.39 | 1.58 | 0.22 | 0.988 | Cl 67% |
| 56 | 2.35 to 2.44 | 1.56 | 0.18 | 0.988 | Cl 67% |
| 57 | 2.39 to 2.46 | 1.63 | 0.20 | 0.988 | Cl 74% |
| 58 | 2.40 to 2.50 | 1.73 | 0.22 | 0.987 | Cl 72% |
| 59 | 2.45 to 2.54 | 1.68 | 0.17 | 0.987 | Cl 72% |
| 60 | 2.48 to 2.57 | 1.71 | 0.18 | 0.986 | Cl 72% |
| 61 | 2.50 to 2.61 | 1.74 | 0.18 | 0.986 | Cl 73% |
| 62 | 2.53 to 2.66 | 1.70 | 0.26 | 0.986 | Cl 72% |
| 63 | 2.58 to 2.72 | 1.90 | 0.15 | 0.985 | Cl 72% |
| 64 | 2.62 to 2.75 | 1.98 | 0.11 | 0.985 | Cl 72% |
| 65 | 2.67 to 2.79 | 1.97 | 0.12 | 0.984 | Cl 72% |
| 66 | 2.69 to 2.82 | 1.70 | 0.15 | 0.984 | Cl 79% |
| 67 | 2.74 to 2.87 | 1.67 | 0.13 | 0.983 | Cl 78% |
| 68 | 2.77 to 2.91 | 1.68 | 0.11 | 0.983 | Cl 72% |
| 69 | 2.81 to 2.94 | 1.74 | 0.12 | 0.983 | Cl 69% |
| 70 | 2.84 to 2.97 | 1.74 | 0.11 | 0.982 | Cl 70% |
| 71 | 2.94 to 3.00 | 1.96 | 0.17 | 0.981 | Cl 73% |
| 72 | 2.97 to 3.06 | 1.97 | 0.11 | 0.981 | Cl 75% |
| 73 | 3.12 to 3.22 | 1.67 | 0.15 | 0.979 | Cl 85% |
| 74 | 3.19 to 3.27 | 1.46 | 0.13 | 0.978 | Cl 85% |
| 75 | 3.24 to 3.34 | 1.40 | 0.22 | 0.977 | Cl 91% |
| 76 | 3.27 to 3.40 | 1.31 | 0.24 | 0.977 | Cl 90% |
| 77 | 3.39 to 3.55 | 1.39 | 0.20 | 0.975 | Cl 93% |
| 78 | 3.47 to 3.60 | 1.47 | 0.24 | 0.974 | Cl 93% |
| 79 | 3.53 to 3.64 | 1.60 | 0.28 | 0.973 | Cl 93% |
| 80 | 3.61 to 3.68 | 1.75 | 0.25 | 0.972 | Cl 92% |
| 81 | 3.64 to 3.72 | 1.74 | 0.22 | 0.972 | Cl 91% |
| 82 | 3.70 to 3.79 | 1.45 | 0.13 | 0.971 | Cl 91% |
| 83 | 3.77 to 3.85 | 1.51 | 0.15 | 0.970 | Cl 91% |
| 84 | 3.83 to 3.95 | 1.62 | 0.16 | 0.968 | Cl 91% |
| 85 | 3.90 to 4.15 | 1.12 | 0.21 | 0.966 | Cl 93% |
| 86 | 3.95 to 4.21 | 1.04 | 0.31 | 0.965 | Cl 94% |
| 87 | 3.99 to 4.27 | 1.03 | 0.26 | 0.964 | Cl 94% |
| 88 | 4.01 to 4.31 | 0.98 | 0.21 | 0.963 | Cl 95% |
| 89 | 4.19 to 4.36 | 0.83 | 0.19 | 0.962 | Cl 95% |
| 90 | 4.23 to 4.39 | 0.76 | 0.13 | 0.961 | Cl 95% |
| 91 | 4.24 to 4.42 | 0.77 | 0.15 | 0.961 | Cl 95% |
| 92 | 4.29 to 4.48 | 0.91 | 0.16 | 0.960 | Cl 95% |
| 93 | 4.38 to 4.52 | 0.80 | 0.20 | 0.959 | Cl 95% |
| 94 | 4.40 to 4.60 | 0.75 | 0.10 | 0.958 | Cl 96% |
| 95 | 4.47 to 4.61 | 0.76 | 0.13 | 0.957 | Cl 97% |
| 96 | 4.57 to 4.64 | 0.72 | 0.08 | 0.956 | Cl 98% |
| 97 | 4.60 to 4.70 | 0.77 | 0.11 | 0.955 | Cl 96% |
| 98 | 4.62 to 4.78 | 0.79 | 0.09 | 0.955 | Cl 96% |
| 99 | 4.69 to 4.83 | 0.80 | 0.07 | 0.954 | Cl 93% |
| 100 | 4.76 to 4.85 | 0.80 | 0.10 | 0.952 | Cl 96% |
| 101 | 4.79 to 4.91 | 0.84 | 0.13 | 0.951 | Cl 96% |
| 102 | 4.83 to 4.95 | 0.87 | 0.17 | 0.951 | Cl 96% |
| 103 | 4.90 to 4.99 | 0.87 | 0.21 | 0.949 | Cl 95% |
| 104 | 4.93 to 5.04 | 0.98 | 0.16 | 0.949 | Cl 96% |
| 105 | 4.96 to 5.08 | 0.89 | 0.19 | 0.948 | Cl 95% |
| 106 | 4.98 to 5.09 | 0.90 | 0.15 | 0.947 | Cl 95% |
| 107 | 5.05 to 5.14 | 0.91 | 0.14 | 0.947 | Cl 96% |
| 108 | 5.08 to 5.17 | 0.93 | 0.10 | 0.946 | Cl 96% |
| 109 | 5.12 to 5.21 | 0.86 | 0.11 | 0.945 | Cl 95% |
| 110 | 5.15 to 5.25 | 0.80 | 0.10 | 0.944 | Cl 94% |
| 111 | 5.17 to 5.27 | 0.77 | 0.11 | 0.944 | Cl 94% |
| 112 | 5.20 to 5.30 | 0.78 | 0.09 | 0.943 | Cl 93% |
| 113 | 5.24 to 5.33 | 0.79 | 0.08 | 0.942 | Cl 93% |
| 114 | 5.26 to 5.38 | 0.74 | 0.13 | 0.942 | Cl 94% |
| 115 | 5.32 to 5.41 | 0.72 | 0.11 | 0.941 | Cl 93% |
| 116 | 5.35 to 5.44 | 0.66 | 0.12 | 0.940 | Cl 91% |
| 117 | 5.39 to 5.46 | 0.68 | 0.10 | 0.939 | Cl 91% |
| 118 | 5.41 to 5.49 | 0.69 | 0.09 | 0.939 | Cl 91% |
| 119 | 5.43 to 5.53 | 0.71 | 0.09 | 0.938 | Cl 91% |
| 120 | 5.47 to 5.58 | 0.73 | 0.08 | 0.937 | Cl 91% |
| 121 | 5.50 to 5.61 | 0.72 | 0.08 | 0.937 | Cl 90% |
| 122 | 5.52 to 5.64 | 0.70 | 0.08 | 0.936 | Cl 90% |
| 123 | 5.55 to 5.68 | 0.66 | 0.10 | 0.935 | Cl 90% |
| 124 | 5.61 to 5.73 | 0.61 | 0.11 | 0.934 | Cl 89% |
| 125 | 5.67 to 5.80 | 0.64 | 0.13 | 0.933 | Cl 89% |
| 126 | 5.71 to 5.83 | 0.71 | 0.15 | 0.932 | Cl 89% |
| 127 | 5.78 to 5.87 | 0.77 | 0.14 | 0.931 | Cl 89% |
| 128 | 5.81 to 5.91 | 0.67 | 0.13 | 0.930 | Cl 89% |
| 129 | 5.85 to 5.94 | 0.62 | 0.16 | 0.929 | Cl 90% |
| 130 | 5.90 to 5.99 | 0.58 | 0.11 | 0.928 | Cl 89% |
| 131 | 5.96 to 6.08 | 0.68 | 0.15 | 0.926 | Cl 90% |
| 132 | 5.99 to 6.19 | 0.67 | 0.12 | 0.925 | Cl 90% |
| 133 | 6.07 to 6.23 | 0.68 | 0.11 | 0.923 | Cl 91% |
| 134 | 6.15 to 6.31 | 0.71 | 0.20 | 0.921 | Cl 92% |
| 135 | 6.23 to 6.38 | 0.60 | 0.13 | 0.919 | Cl 93% |
| 136 | 6.29 to 6.45 | 0.42 | 0.12 | 0.917 | Cl 94% |
| 137 | 6.40 to 6.57 | 0.33 | 0.13 | 0.915 | Cl 94% |
| 138 | 6.52 to 6.68 | 0.35 | 0.14 | 0.912 | Cl 94% |
| 139 | 6.63 to 6.82 | 0.62 | 0.07 | 0.909 | Cl 96% |
| 140 | 6.67 to 6.89 | 0.60 | 0.08 | 0.907 | Cl 95% |
| 141 | 6.78 to 6.96 | 0.53 | 0.08 | 0.905 | Cl 94% |
| 142 | 6.86 to 7.08 | 0.42 | 0.06 | 0.902 | Cl 94% |
| 143 | 7.06 to 7.32 | 0.47 | 0.04 | 0.897 | Cl 91% |
| 144 | 7.16 to 7.46 | 0.48 | 0.03 | 0.895 | Cl 91% |
| 145 | 9.88 to 9.89 | 0.25 | 0.00 | 0.815 | Cl 100% |
| 146 | 9.95 to 9.97 | 0.25 | 0.01 | 0.813 | Cl 100% |
| 147 | 9.96 to 9.98 | 0.25 | 0.01 | 0.813 | Cl 99% |
| 148 | 10.00 to 10.01 | 0.12 | 0.01 | 0.811 | Cl 100% |
| 149 | 10.11 to 10.15 | 0.44 | 0.03 | 0.807 | Cl 96% |
| 150 | 10.12 to 10.20 | 0.46 | 0.07 | 0.806 | Cl 77% |
| 151 | 10.16 to 10.27 | 0.48 | 0.06 | 0.805 | Cl 79% |
| 152 | 10.19 to 10.30 | 0.51 | 0.07 | 0.803 | Cl 83% |
| 153 | 10.20 to 10.32 | 0.46 | 0.07 | 0.802 | Cl 83% |
| 154 | 10.27 to 10.34 | 0.29 | 0.06 | 0.801 | Cl 76% |
| 155 | 10.31 to 10.37 | 0.32 | 0.06 | 0.800 | Cl 76% |
| 156 | 10.35 to 10.43 | 0.44 | 0.09 | 0.798 | Cl 84% |
| 157 | 10.39 to 10.46 | 0.39 | 0.10 | 0.797 | Cl 81% |
| 158 | 10.41 to 10.48 | 0.36 | 0.09 | 0.797 | Cl 79% |
| 159 | 10.44 to 10.54 | 0.33 | 0.14 | 0.795 | Cl 80% |
| 160 | 10.47 to 10.58 | 0.44 | 0.15 | 0.794 | Cl 80% |
| 161 | 10.56 to 10.65 | 0.54 | 0.05 | 0.791 | Cl 86% |
| 162 | 10.59 to 10.70 | 0.55 | 0.06 | 0.790 | Cl 87% |
| 163 | 10.65 to 10.73 | 0.57 | 0.04 | 0.788 | Cl 85% |
| 164 | 10.73 to 10.90 | 0.68 | 0.04 | 0.784 | Cl 88% |
| 165 | 10.88 to 10.98 | 0.68 | 0.03 | 0.780 | Cl 92% |
| 166 | 10.91 to 11.01 | 0.67 | 0.03 | 0.779 | Cl 92% |
| 167 | 10.96 to 11.02 | 0.66 | 0.03 | 0.778 | Cl 89% |
| 168 | 10.98 to 11.05 | 0.66 | 0.02 | 0.777 | Cl 86% |

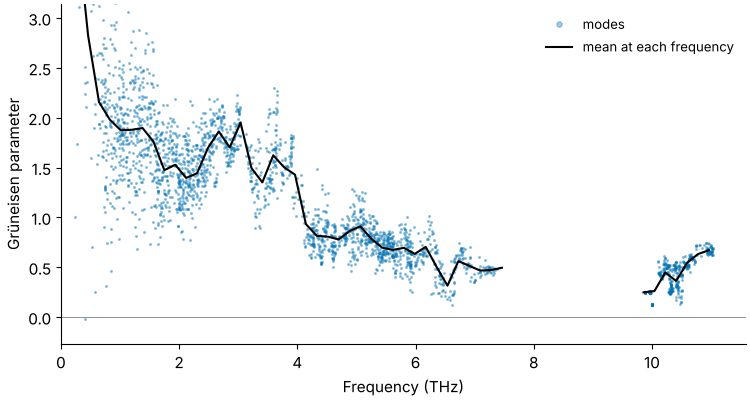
The volume Grüneisen parameters of 2,500 modes of S35 picked at random from the mesh, of which 15 lie outside the plot. A positive one softens as the crystal swells. Modes with a negative one hold 0.0% of the heat capacity at 300 K.

#### Expansion to first order

Warming at a fixed cell builds up a thermal pressure, positive in compression, whose slope with temperature is Σ c·γᵢ/V over the modes, where c is a mode's heat capacity. Letting the cell yield turns that into α = S·Σ c·γ/V. At 300 K, Cv = 2.8317 k per atom and V = 26.011 Å³ per atom, so Cv/V = 1.5030 MPa/K.

| Direction | γ, weighted by heat capacity | Thermal pressure's slope (MPa/K) | α (10⁻⁶/K) |
| --- | --- | --- | --- |
| xx | 1.302 | 1.956 | 24.02 |
| yy | 1.115 | 1.676 | 24.32 |
| zz | 1.271 | 1.910 | 18.77 |
| yz | 0.301 | 0.452 | 24.53 |
| xz | −0.022 | −0.032 | 5.58 |
| xy | 0.069 | 0.104 | −14.16 |

The first three add up to a volume coefficient of 67.1×10⁻⁶/K, and the shears are engineering strains. The tensor's principal values are 6.4, 25.1, 35.6×10⁻⁶/K. Zero-point motion alone swells the static cell by 0.51% in volume. The heat capacity at constant pressure adds T·V·α·C·α, which is 0.0752 k per atom at 300 K.

| T (K) | γ = αBV/Cv | α along a (10⁻⁶/K) | along b | along c | α volume | Volume over the static one (%) | Cp (J/(K mol of atoms)) |
| --- | --- | --- | --- | --- | --- | --- | --- |
| 30 | 1.558 | 9.29 | 10.96 | 8.60 | 26.28 | 0.547 | 6.304 |
| 40 | 1.494 | 12.36 | 13.09 | 11.74 | 34.34 | 0.577 | 8.597 |
| 50 | 1.428 | 14.66 | 14.64 | 14.37 | 40.54 | 0.615 | 10.626 |
| 75 | 1.299 | 18.35 | 17.34 | 18.80 | 50.62 | 0.730 | 14.631 |
| 100 | 1.218 | 20.41 | 19.13 | 21.17 | 56.33 | 0.864 | 17.405 |
| 125 | 1.167 | 21.64 | 20.37 | 22.50 | 59.85 | 1.010 | 19.345 |
| 150 | 1.133 | 22.42 | 21.24 | 23.31 | 62.15 | 1.163 | 20.726 |
| 200 | 1.095 | 23.31 | 22.32 | 24.18 | 64.84 | 1.481 | 22.483 |
| 250 | 1.075 | 23.76 | 22.92 | 24.61 | 66.28 | 1.809 | 23.509 |
| 300 | 1.064 | 24.02 | 23.28 | 24.85 | 67.12 | 2.143 | 24.169 |
| 350 | 1.056 | 24.18 | 23.51 | 24.99 | 67.65 | 2.480 | 24.632 |
| 400 | 1.052 | 24.29 | 23.67 | 25.09 | 68.00 | 2.819 | 24.980 |
| 450 | 1.048 | 24.36 | 23.78 | 25.16 | 68.25 | 3.160 | 25.258 |
| 500 | 1.046 | 24.42 | 23.86 | 25.21 | 68.43 | 3.501 | 25.491 |
| 600 | 1.043 | 24.49 | 23.96 | 25.27 | 68.67 | 4.187 | 25.875 |
| 700 | 1.041 | 24.53 | 24.03 | 25.31 | 68.81 | 4.874 | 26.197 |
| 800 | 1.040 | 24.56 | 24.07 | 25.33 | 68.91 | 5.563 | 26.484 |

Under 30 K the mesh is too coarse for the few modes that count. By 900 K the strain from warming has passed 1.7% in the mean or 3% in one direction, and a theory of first order gives no value.

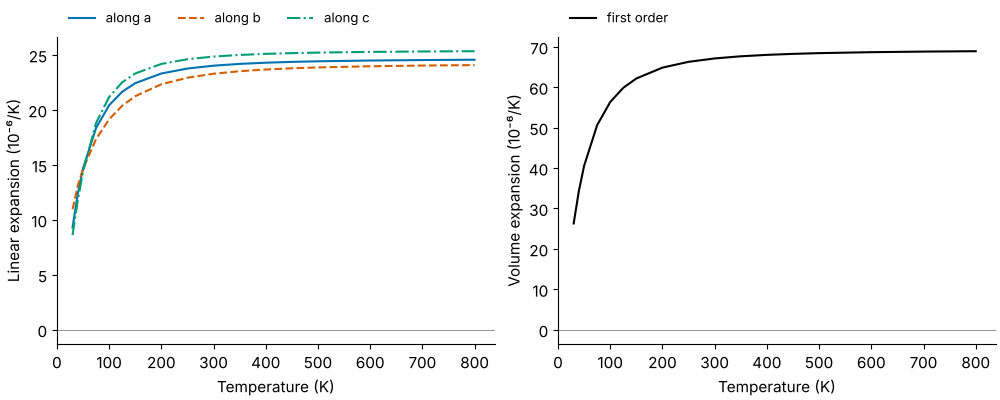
The coefficients of thermal expansion of S35, along the conventional cell's axes to first order (left) and of its volume (right). The first-order curves end before the strain from warming passes 1.7% in the mean or 3% in one direction.

#### The quasi-harmonic approximation over volume

At each of these volumes the cell's shape and the atoms were relaxed in the static potential, and the phonons were calculated again. Energies are in meV per atom, the static one being measured from the static minimum.

| Change (%) | Volume (Å³/atom) | Static energy | Static pressure (GPa) | Lowest mode (THz) | Mean (THz) | Phonons' free energy at 0 K | 300 K | 600 K | 900 K | In the fit |
| --- | --- | --- | --- | --- | --- | --- | --- | --- | --- | --- |
| −3.5 | 25.100 | 2.63 | 0.981 | 0.04 | 4.552 | 28.24 | −41.98 | −195.11 | −388.03 | no |
| −2.0 | 25.491 | 0.82 | 0.523 | 0.06 | 4.496 | 27.89 | −43.29 | −197.67 | −391.84 | no |
| −1.0 | 25.751 | 0.20 | 0.250 | 0.05 | 4.458 | 27.66 | −44.28 | −199.60 | −394.72 | no |
| 0.0 | 26.011 | 0.00 | 0.000 | 0.03 | 4.424 | 27.44 | −45.17 | −201.33 | −397.31 | no |
| 1.0 | 26.271 | 0.19 | −0.228 | 0.06i | 4.388 | 27.22 | −46.19 | −203.32 | −400.27 | no |
| 2.0 | 26.531 | 0.73 | −0.433 | 0.03i | 4.361 | 27.05 | −46.90 | −204.72 | −402.37 | no |
| 3.5 | 26.921 | 2.12 | −0.702 | 0.03i | 4.324 | 26.82 | −47.95 | −206.76 | −405.41 | no |
| 5.0 | 27.311 | 4.14 | −0.949 | 0.07i | 4.286 | 26.59 | −49.10 | −209.02 | −408.79 | no |
| 7.0 | 27.832 | 7.69 | −1.228 | 0.06i | 4.240 | 26.30 | −50.57 | −211.91 | −413.10 | no |
| 9.5 | 28.482 | 13.28 | −1.518 | 0.07i | 4.191 | 26.00 | −52.22 | −215.16 | −417.95 | no |

Modes that are imaginary or under 0.1 THz are left out of the sums, and take their entropy with them. So the fit uses the longest run of volumes round the static one in which a real lowest mode keeps a third of its frequency, the share that is left out changes by under 0.05%, the cell relaxed, and the results lie on smooth curves.

Fewer than five volumes remain, or the least free energy lies outside them even at 0 K, so this route gives no value.

#### Error bars

The first-order calculation was repeated with a supercell of 112 atoms, a mesh of 6×4×4 and strains of ±1.0%. Its lowest mode is 0.65i THz. At 300 K the two runs give the following.

| Run | α along a (10⁻⁶/K) | along b | along c | α volume | γ = αBV/Cv | Static B (GPa) | Cp (J/(K mol of atoms)) | Entropy (J/(K mol of atoms)) |
| --- | --- | --- | --- | --- | --- | --- | --- | --- |
| Main | 24.02 | 23.28 | 24.85 | 67.12 | 1.06 | 23.82 | 24.17 | 40.95 |
| Repeated | 26.87 | 19.59 | 28.83 | 72.60 | 1.16 | 23.92 | 24.13 | 40.70 |

| Value | Source | Arithmetic | Change |
| --- | --- | --- | --- |
| Volume expansion, first order (10⁻⁶/K) | supercell, mesh and strain | 72.60 − 67.12 | 5.48 |
| Grüneisen parameter, αBV/Cv | supercell, mesh and strain | 1.16 − 1.06 | 0.10 |
| Cp (J/(K mol of atoms)) | supercell, mesh and strain | 24.13 − 24.17 | −0.04 |
| Cp (J/(K mol of atoms)) | the expansion's bar | 2 × 5.48/67.12 × 0.63, which is Cp − Cv | 0.10 |
| Vibrational entropy (J/(K mol of atoms)) | supercell, mesh and strain | 40.70 − 40.95 | −0.25 |
| Static bulk modulus (GPa) | supercell, mesh and strain | 23.92 − 23.82 | 0.10 |

A value's bar is the root of the sum of the squares of its changes, and at least one in the last place that is printed.

### The polymorph's values

| At 300 K | Value | Error bar | The bar covers |
| --- | --- | --- | --- |
| Volume expansion, first order (10⁻⁶/K) | 67.1 | ±5.5 | supercell, mesh and strain |
| Grüneisen parameter, αBV/Cv | 1.06 | ±0.10 | supercell, mesh and strain |
| Cp (J/(K mol of atoms)) | 24.17 | ±0.11 | supercell, mesh and strain; the expansion's bar |
| Vibrational entropy (J/(K mol of atoms)) | 40.95 | ±0.25 | supercell, mesh and strain |
| Static bulk modulus (GPa) | 23.8 | ±0.1 | supercell, mesh and strain |
| Cp (J/(g K)) | 0.289 | ±0.001 | supercell, mesh and strain; the expansion's bar |
| Debye temperature of the hot limit, from the mean square frequency (K) | 332 | not calculated | nothing |

The linear expansion of S35 at 300 K, to first order and in 10⁻⁶/K, is:

| Run | Along a | Along b | Along c | Least principal value | Middle | Greatest |
| --- | --- | --- | --- | --- | --- | --- |
| Main | 24.0 | 23.3 | 24.8 | 6.4 | 25.1 | 35.6 |
| Repeated with other settings | 26.9 | 19.6 | 28.8 | 14.1 | 28.3 | 30.2 |

As a test, six supercells were drawn from the harmonic phonons' own distribution of displacements, with zero-point motion. This is the rms force that the harmonic constants miss in them, as a share of the whole, at the first of 100, 300 and 600 K where it passes 40%. A large share need not shift an element's mean frequency much.

| T (K) | All atoms of S35 | Cl | Pt | Pb |
| --- | --- | --- | --- | --- |
| 300 | 32% | 33% | 22% | 42% |
| 600 | 49% | 48% | 29% | 65% |

No bar covers anharmonicity beyond the quasi-harmonic level or the functional's error. For S35 the route over volume gave too little to compare with, so the expansion's bar lacks the two theories' difference, which may be its largest part. In S35 49% of the rms force at 600 K isn't harmonic, so its values at that temperature and above are rough. For Pb in S35 42% of the rms force isn't harmonic at 300 K, so that element's motion is rough from there. No separate long-range electric term is added to the phonons, so the splitting of longitudinal from transverse optical modes is missing at Γ and rough near it. Values above room temperature assume that the phase survives.

## Thermal conductivity of the lattice of polymorph S35

The phonons here are calculated in the learned interatomic potential that was used for the structure search.

Phonons carry heat in two ways. Each mode travels as a particle until it is scattered, which gives κ = Σ c·v·v·τ/V from its heat capacity c, group velocity v and lifetime τ. Where branches lie closer together than their widths, heat also passes between them like a wave. That second part, the coherence, comes from the terms of the Green–Kubo formula that join two different branches at one wave vector, each weighted by a Lorentzian of their difference in frequency with the sum of their widths. It is negligible in simple crystals, but its share grows with temperature, and it can dominate in large or soft cells. Both need the modes' widths, and so the cubic part of the energy.

### Polymorph S35

The structure (56 atoms in the primitive cell) is at rest in the potential, and its harmonic constants come from a supercell of 280 atoms.

#### How anharmonic it is

Six supercells were drawn at each temperature from the harmonic phonons' own distribution of displacements, with zero-point motion and without modes under 0.3 THz. The measure is the rms of the force that the harmonic constants miss, over the rms of the whole force. Perturbation theory is taken here to be rough where that passes 0.4.

| T (K) | All atoms | Cl | Pt | Pb |
| --- | --- | --- | --- | --- |
| 100 | 0.186 | 0.194 | 0.140 | 0.281 |
| 300 | 0.316 | 0.330 | 0.219 | 0.420 |
| 600 | 0.489 | 0.481 | 0.288 | 0.650 |

#### Third-order force constants

Each atom of the primitive cell was moved by ±0.03 Å along each axis, together with each atom within 6.31 Å of it, in a supercell of 112 atoms. That took 84,168 supercells. From the force F on a third atom, Φ = −[F(+,+) − F(+,−) − F(−,+) + F(−,−)]/(4h²), where h is the step. The constants were kept for the 49,640 ordered sets of three atoms, the first in the primitive cell, that all lie within that range of one another. They should not depend on the order of the three, and averaging over the orders changed them by 1.02%. They should also sum to zero over any one atom, since moving the whole crystal costs nothing. The cut-off breaks that rule slightly, and restoring it changed them by 1.33%.

#### Widths

A mode decays into two others, or merges with one, at a rate given by the golden rule, and its width is that rate over 2π. The sum runs over a mesh of 72 wave vectors, of which 38 are distinct, with tetrahedra for the conservation of energy. Natural isotopes add a width that doesn't depend on temperature. Widths here are full widths in THz, and a lifetime is τ = 1/(2π × width). These are the optical modes at Γ. The rule fails for a mode that is wider than its frequency, and overstates the isotopes' width in a flat branch. No separate long-range electric term is added to the phonons, so the splitting of longitudinal from transverse optical modes is missing at Γ and rough near it.

| Mode | THz | Width at 100 K | 300 K | 600 K | From isotopes | Lifetime at 300 K (ps) |
| --- | --- | --- | --- | --- | --- | --- |
| 4 | 0.59 | 0.0144 | 0.0464 | 0.0934 | 0.0000 | 3.43 |
| 5 | 0.63 | 0.0166 | 0.0527 | 0.1060 | 0.0000 | 3.02 |
| 6 | 0.72 | 0.0193 | 0.0620 | 0.1250 | 0.0000 | 2.57 |
| 7 | 0.76 | 0.0367 | 0.1172 | 0.2360 | 0.0000 | 1.36 |
| 8 | 0.78 | 0.0189 | 0.0605 | 0.1219 | 0.0000 | 2.63 |
| 9 | 0.82 | 0.0206 | 0.0660 | 0.1329 | 0.0000 | 2.41 |
| 10 | 0.87 | 0.0357 | 0.1133 | 0.2279 | 0.0000 | 1.40 |
| 11 | 0.87 | 0.0145 | 0.0483 | 0.0977 | 0.0000 | 3.29 |
| 12 | 0.90 | 0.0227 | 0.0728 | 0.1467 | 0.0000 | 2.19 |
| 13 | 0.92 | 0.0351 | 0.1134 | 0.2287 | 0.0000 | 1.40 |
| 14 | 0.97 | 0.0436 | 0.1414 | 0.2852 | 0.0001 | 1.12 |
| 15 | 1.04 | 0.0474 | 0.1499 | 0.3015 | 0.0000 | 1.06 |
| 16 | 1.06 | 0.0246 | 0.0835 | 0.1693 | 0.0000 | 1.91 |
| 17 | 1.08 | 0.0257 | 0.0816 | 0.1642 | 0.0001 | 1.95 |
| 18 | 1.12 | 0.0322 | 0.1030 | 0.2075 | 0.0001 | 1.54 |
| 19 | 1.20 | 0.0422 | 0.1331 | 0.2676 | 0.0000 | 1.20 |
| 20 | 1.24 | 0.0303 | 0.0982 | 0.1981 | 0.0001 | 1.62 |
| 21 | 1.26 | 0.0277 | 0.0887 | 0.1788 | 0.0001 | 1.79 |
| 22 | 1.29 | 0.0378 | 0.1214 | 0.2446 | 0.0001 | 1.31 |
| 23 | 1.37 | 0.0610 | 0.1954 | 0.3936 | 0.0003 | 0.813 |
| 24 | 1.39 | 0.0506 | 0.1591 | 0.3197 | 0.0001 | 1.000 |
| 25 | 1.39 | 0.0499 | 0.1580 | 0.3180 | 0.0004 | 1.00 |
| 26 | 1.41 | 0.0505 | 0.1607 | 0.3234 | 0.0001 | 0.990 |
| 27 | 1.42 | 0.0557 | 0.1739 | 0.3494 | 0.0001 | 0.914 |
| 28 | 1.48 | 0.0558 | 0.1751 | 0.3519 | 0.0011 | 0.903 |
| 29 | 1.48 | 0.0615 | 0.1923 | 0.3864 | 0.0005 | 0.826 |
| 30 | 1.57 | 0.0543 | 0.1694 | 0.3402 | 0.0004 | 0.937 |
| 31 | 1.58 | 0.0842 | 0.2618 | 0.5257 | 0.0003 | 0.607 |
| 32 | 1.61 | 0.0859 | 0.2651 | 0.5319 | 0.0006 | 0.599 |
| 33 | 1.66 | 0.0750 | 0.2336 | 0.4691 | 0.0008 | 0.679 |
| 34 | 1.69 | 0.0755 | 0.2335 | 0.4686 | 0.0002 | 0.681 |
| 35 | 1.69 | 0.0449 | 0.1410 | 0.2834 | 0.0002 | 1.13 |
| 36 | 1.72 | 0.0558 | 0.1742 | 0.3499 | 0.0007 | 0.910 |
| 37 | 1.72 | 0.0584 | 0.1861 | 0.3745 | 0.0005 | 0.853 |
| 38 | 1.77 | 0.0754 | 0.2350 | 0.4720 | 0.0002 | 0.677 |
| 39 | 1.84 | 0.0614 | 0.1990 | 0.4014 | 0.0002 | 0.799 |
| 40 | 1.85 | 0.0549 | 0.1703 | 0.3418 | 0.0004 | 0.932 |
| 41 | 1.88 | 0.0616 | 0.1920 | 0.3856 | 0.0003 | 0.828 |
| 42 | 1.88 | 0.0702 | 0.2200 | 0.4421 | 0.0002 | 0.723 |
| 43 | 1.92 | 0.0775 | 0.2399 | 0.4816 | 0.0003 | 0.663 |
| 44 | 1.93 | 0.0632 | 0.1990 | 0.4002 | 0.0003 | 0.798 |
| 45 | 1.97 | 0.0577 | 0.1788 | 0.3590 | 0.0004 | 0.888 |
| 46 | 2.01 | 0.0703 | 0.2190 | 0.4399 | 0.0002 | 0.726 |
| 47 | 2.09 | 0.0656 | 0.2081 | 0.4188 | 0.0003 | 0.764 |
| 48 | 2.14 | 0.0618 | 0.1939 | 0.3899 | 0.0013 | 0.815 |
| 49 | 2.16 | 0.0842 | 0.2619 | 0.5260 | 0.0011 | 0.605 |
| 50 | 2.21 | 0.0705 | 0.2234 | 0.4494 | 0.0032 | 0.702 |
| 51 | 2.22 | 0.0567 | 0.1799 | 0.3622 | 0.0007 | 0.881 |
| 52 | 2.26 | 0.0876 | 0.2708 | 0.5435 | 0.0009 | 0.586 |
| 53 | 2.27 | 0.0544 | 0.1723 | 0.3466 | 0.0045 | 0.900 |
| 54 | 2.32 | 0.0623 | 0.1966 | 0.3954 | 0.0019 | 0.802 |
| 55 | 2.35 | 0.0690 | 0.2159 | 0.4340 | 0.0016 | 0.731 |
| 56 | 2.41 | 0.0735 | 0.2293 | 0.4607 | 0.0026 | 0.686 |
| 57 | 2.42 | 0.0805 | 0.2522 | 0.5069 | 0.0032 | 0.623 |
| 58 | 2.43 | 0.0644 | 0.1999 | 0.4014 | 0.0034 | 0.783 |
| 59 | 2.45 | 0.0808 | 0.2543 | 0.5112 | 0.0035 | 0.617 |
| 60 | 2.46 | 0.0734 | 0.2299 | 0.4622 | 0.0017 | 0.687 |
| 61 | 2.50 | 0.0658 | 0.2079 | 0.4181 | 0.0019 | 0.759 |
| 62 | 2.54 | 0.0937 | 0.2911 | 0.5846 | 0.0025 | 0.542 |
| 63 | 2.60 | 0.0660 | 0.2073 | 0.4167 | 0.0047 | 0.751 |
| 64 | 2.61 | 0.0904 | 0.2818 | 0.5661 | 0.0013 | 0.562 |
| 65 | 2.71 | 0.0792 | 0.2494 | 0.5015 | 0.0030 | 0.631 |
| 66 | 2.73 | 0.0887 | 0.2761 | 0.5545 | 0.0040 | 0.568 |
| 67 | 2.74 | 0.1320 | 0.4143 | 0.8329 | 0.0035 | 0.381 |
| 68 | 2.77 | 0.1133 | 0.3562 | 0.7162 | 0.0093 | 0.435 |
| 69 | 2.82 | 0.0877 | 0.2744 | 0.5514 | 0.0059 | 0.568 |
| 70 | 2.87 | 0.1160 | 0.3606 | 0.7242 | 0.0032 | 0.438 |
| 71 | 2.98 | 0.0845 | 0.2637 | 0.5298 | 0.0149 | 0.571 |
| 72 | 3.00 | 0.1100 | 0.3399 | 0.6821 | 0.0083 | 0.457 |
| 73 | 3.18 | 0.1669 | 0.5248 | 1.0553 | 0.0026 | 0.302 |
| 74 | 3.20 | 0.1696 | 0.5220 | 1.0475 | 0.0016 | 0.304 |
| 75 | 3.29 | 0.2411 | 0.7356 | 1.4746 | 0.0045 | 0.215 |
| 76 | 3.33 | 0.1585 | 0.4969 | 0.9991 | 0.0105 | 0.314 |
| 77 | 3.51 | 0.1724 | 0.5295 | 1.0622 | 0.0101 | 0.295 |
| 78 | 3.60 | 0.1689 | 0.5224 | 1.0489 | 0.0122 | 0.298 |
| 79 | 3.61 | 0.2206 | 0.6769 | 1.3576 | 0.0121 | 0.231 |
| 80 | 3.64 | 0.2073 | 0.6349 | 1.2733 | 0.0234 | 0.242 |
| 81 | 3.70 | 0.1504 | 0.4668 | 0.9376 | 0.0053 | 0.337 |
| 82 | 3.75 | 0.1341 | 0.4089 | 0.8196 | 0.0199 | 0.371 |
| 83 | 3.78 | 0.1551 | 0.4746 | 0.9517 | 0.0022 | 0.334 |
| 84 | 3.87 | 0.1996 | 0.6171 | 1.2384 | 0.0090 | 0.254 |
| 85 | 3.89 | 0.1885 | 0.5942 | 1.1952 | 0.0059 | 0.265 |
| 86 | 3.97 | 0.2298 | 0.7228 | 1.4532 | 0.0043 | 0.219 |
| 87 | 3.99 | 0.1845 | 0.5693 | 1.1423 | 0.0040 | 0.278 |
| 88 | 4.06 | 0.1573 | 0.4835 | 0.9700 | 0.0047 | 0.326 |
| 89 | 4.18 | 0.0878 | 0.2694 | 0.5404 | 0.0093 | 0.571 |
| 90 | 4.22 | 0.0847 | 0.2595 | 0.5204 | 0.0053 | 0.601 |
| 91 | 4.27 | 0.0827 | 0.2549 | 0.5116 | 0.0120 | 0.596 |
| 92 | 4.28 | 0.0877 | 0.2679 | 0.5373 | 0.0134 | 0.566 |
| 93 | 4.42 | 0.0645 | 0.1962 | 0.3934 | 0.0180 | 0.743 |
| 94 | 4.44 | 0.0804 | 0.2465 | 0.4946 | 0.0119 | 0.616 |
| 95 | 4.47 | 0.1203 | 0.3642 | 0.7296 | 0.0109 | 0.424 |
| 96 | 4.59 | 0.0623 | 0.1893 | 0.3796 | 0.0563 | 0.648 |
| 97 | 4.61 | 0.0694 | 0.2165 | 0.4353 | 0.0206 | 0.672 |
| 98 | 4.64 | 0.0554 | 0.1727 | 0.3473 | 0.0323 | 0.777 |
| 99 | 4.74 | 0.0562 | 0.1687 | 0.3377 | 0.0095 | 0.893 |
| 100 | 4.80 | 0.1899 | 0.5700 | 1.1409 | 0.0183 | 0.271 |
| 101 | 4.83 | 0.1003 | 0.3046 | 0.6106 | 0.0358 | 0.468 |
| 102 | 4.86 | 0.1299 | 0.4009 | 0.8049 | 0.0188 | 0.379 |
| 103 | 4.95 | 0.1640 | 0.4840 | 0.9671 | 0.0102 | 0.322 |
| 104 | 4.96 | 0.2156 | 0.6356 | 1.2699 | 0.0167 | 0.244 |
| 105 | 5.00 | 0.1738 | 0.5140 | 1.0274 | 0.0151 | 0.301 |
| 106 | 5.07 | 0.1561 | 0.4541 | 0.9060 | 0.0335 | 0.326 |
| 107 | 5.08 | 0.1861 | 0.5461 | 1.0906 | 0.0187 | 0.282 |
| 108 | 5.09 | 0.1439 | 0.4262 | 0.8519 | 0.0090 | 0.366 |
| 109 | 5.11 | 0.1491 | 0.4375 | 0.8737 | 0.0158 | 0.351 |
| 110 | 5.16 | 0.0951 | 0.2822 | 0.5644 | 0.0062 | 0.552 |
| 111 | 5.20 | 0.1272 | 0.3719 | 0.7426 | 0.0135 | 0.413 |
| 112 | 5.24 | 0.1073 | 0.3210 | 0.6423 | 0.0142 | 0.475 |
| 113 | 5.28 | 0.1217 | 0.3628 | 0.7259 | 0.0178 | 0.418 |
| 114 | 5.29 | 0.1294 | 0.3825 | 0.7647 | 0.0156 | 0.400 |
| 115 | 5.30 | 0.1039 | 0.3107 | 0.6218 | 0.0140 | 0.490 |
| 116 | 5.37 | 0.1267 | 0.3696 | 0.7380 | 0.0215 | 0.407 |
| 117 | 5.40 | 0.1189 | 0.3449 | 0.6882 | 0.0157 | 0.441 |
| 118 | 5.42 | 0.1140 | 0.3324 | 0.6636 | 0.0135 | 0.460 |
| 119 | 5.44 | 0.1086 | 0.3125 | 0.6230 | 0.0163 | 0.484 |
| 120 | 5.45 | 0.1011 | 0.2905 | 0.5789 | 0.0140 | 0.523 |
| 121 | 5.52 | 0.0510 | 0.1474 | 0.2941 | 0.0133 | 0.990 |
| 122 | 5.56 | 0.0758 | 0.2223 | 0.4443 | 0.0082 | 0.690 |
| 123 | 5.61 | 0.1250 | 0.3617 | 0.7214 | 0.0157 | 0.422 |
| 124 | 5.65 | 0.1112 | 0.3163 | 0.6297 | 0.0159 | 0.479 |
| 125 | 5.67 | 0.1509 | 0.4336 | 0.8640 | 0.0065 | 0.362 |
| 126 | 5.74 | 0.1026 | 0.2973 | 0.5930 | 0.0099 | 0.518 |
| 127 | 5.80 | 0.0795 | 0.2298 | 0.4582 | 0.0377 | 0.595 |
| 128 | 5.83 | 0.1181 | 0.3352 | 0.6669 | 0.0109 | 0.460 |
| 129 | 5.91 | 0.0911 | 0.2605 | 0.5188 | 0.0090 | 0.591 |
| 130 | 5.96 | 0.1180 | 0.3358 | 0.6683 | 0.0082 | 0.463 |
| 131 | 5.99 | 0.0842 | 0.2390 | 0.4755 | 0.0123 | 0.633 |
| 132 | 6.11 | 0.1166 | 0.3308 | 0.6581 | 0.0106 | 0.466 |
| 133 | 6.20 | 0.1699 | 0.4906 | 0.9778 | 0.0087 | 0.319 |
| 134 | 6.23 | 0.1531 | 0.4299 | 0.8543 | 0.0148 | 0.358 |
| 135 | 6.31 | 0.1319 | 0.3683 | 0.7314 | 0.0112 | 0.419 |
| 136 | 6.43 | 0.2192 | 0.6077 | 1.2059 | 0.0127 | 0.257 |
| 137 | 6.50 | 0.2195 | 0.5976 | 1.1833 | 0.0208 | 0.257 |
| 138 | 6.66 | 0.2436 | 0.6679 | 1.3243 | 0.0279 | 0.229 |
| 139 | 6.80 | 0.2006 | 0.5397 | 1.0671 | 0.0139 | 0.287 |
| 140 | 6.80 | 0.1871 | 0.5029 | 0.9944 | 0.0191 | 0.305 |
| 141 | 6.85 | 0.1976 | 0.5365 | 1.0619 | 0.0316 | 0.280 |
| 142 | 7.06 | 0.1700 | 0.4565 | 0.9023 | 0.0235 | 0.332 |
| 143 | 7.14 | 0.1842 | 0.4921 | 0.9723 | 0.0316 | 0.304 |
| 144 | 7.19 | 0.2632 | 0.6904 | 1.3610 | 0.0069 | 0.228 |
| 145 | 9.89 | 0.0424 | 0.1099 | 0.2164 | the rule fails | none |
| 146 | 9.95 | 0.0352 | 0.0898 | 0.1764 | the rule fails | none |
| 147 | 9.98 | 0.0356 | 0.0883 | 0.1729 | the rule fails | none |
| 148 | 10.00 | 0.0334 | 0.0830 | 0.1625 | the rule fails | none |
| 149 | 10.10 | 0.0153 | 0.0434 | 0.0864 | 0.0000 | 3.67 |
| 150 | 10.12 | 0.0224 | 0.0593 | 0.1172 | 0.4300 | 0.325 |
| 151 | 10.15 | 0.0110 | 0.0277 | 0.0543 | 0.0945 | 1.30 |
| 152 | 10.19 | 0.0197 | 0.0566 | 0.1128 | 0.0281 | 1.88 |
| 153 | 10.20 | 0.0207 | 0.0570 | 0.1132 | 0.1219 | 0.889 |
| 154 | 10.27 | 0.0169 | 0.0466 | 0.0923 | 0.0424 | 1.79 |
| 155 | 10.32 | 0.0160 | 0.0434 | 0.0859 | 0.3035 | 0.459 |
| 156 | 10.38 | 0.0294 | 0.0752 | 0.1478 | 0.0085 | 1.90 |
| 157 | 10.39 | 0.0205 | 0.0529 | 0.1040 | 0.1239 | 0.900 |
| 158 | 10.43 | 0.0182 | 0.0468 | 0.0919 | 0.2742 | 0.496 |
| 159 | 10.46 | 0.0322 | 0.0811 | 0.1591 | 0.1400 | 0.720 |
| 160 | 10.50 | 0.0175 | 0.0444 | 0.0872 | 0.1295 | 0.915 |
| 161 | 10.63 | 0.0362 | 0.0996 | 0.1973 | 0.1979 | 0.535 |
| 162 | 10.65 | 0.0193 | 0.0481 | 0.0941 | 0.3893 | 0.364 |
| 163 | 10.71 | 0.0249 | 0.0636 | 0.1249 | 0.0206 | 1.89 |
| 164 | 10.74 | 0.0220 | 0.0559 | 0.1096 | 0.1115 | 0.951 |
| 165 | 10.98 | 0.0383 | 0.1020 | 0.2011 | 0.2663 | 0.432 |
| 166 | 11.01 | 0.0205 | 0.0528 | 0.1036 | 0.3174 | 0.430 |
| 167 | 11.01 | 0.0252 | 0.0663 | 0.1306 | 0.2519 | 0.500 |
| 168 | 11.03 | 0.0299 | 0.0791 | 0.1557 | 0.4363 | 0.309 |

Over the whole mesh at 300 K, with the branches numbered by frequency and the means weighted by heat capacity:

| Branch | Mean THz | Heat capacity (kJ/(m³ K)) | Mean speed (km/s) | Mean width (THz) | Particle conductivity (mW/(m K)) |
| --- | --- | --- | --- | --- | --- |
| 1 | 0.38 | 8.9 | 1.034 | 0.0609 | 18.5 |
| 2 | 0.50 | 9.3 | 0.824 | 0.0712 | 12.0 |
| 3 | 0.58 | 9.3 | 0.742 | 0.0725 | 6.1 |
| 4 | 0.64 | 9.5 | 0.620 | 0.0733 | 4.1 |
| 5 | 0.69 | 9.5 | 0.476 | 0.0828 | 2.2 |
| 6 | 0.73 | 9.5 | 0.370 | 0.0907 | 1.1 |
| 7 | 0.77 | 9.5 | 0.366 | 0.0899 | 1.2 |
| 8 | 0.80 | 9.5 | 0.317 | 0.0984 | 0.8 |
| 9 | 0.84 | 9.5 | 0.394 | 0.0942 | 1.6 |
| 10 | 0.88 | 9.5 | 0.313 | 0.0953 | 0.9 |
| 11 | 0.91 | 9.5 | 0.360 | 0.1022 | 1.3 |
| 12 | 0.94 | 9.5 | 0.340 | 0.0982 | 0.8 |
| 13 | 0.98 | 9.5 | 0.366 | 0.1064 | 0.9 |
| 14 | 1.01 | 9.5 | 0.301 | 0.1012 | 0.6 |
| 15 | 1.05 | 9.5 | 0.327 | 0.1070 | 0.6 |
| 16 | 1.08 | 9.5 | 0.307 | 0.1011 | 0.7 |
| 17 | 1.11 | 9.5 | 0.353 | 0.1119 | 0.8 |
| 18 | 1.15 | 9.5 | 0.347 | 0.1146 | 0.7 |
| 19 | 1.18 | 9.5 | 0.318 | 0.1304 | 0.5 |
| 20 | 1.23 | 9.4 | 0.330 | 0.1259 | 0.6 |
| 21 | 1.26 | 9.4 | 0.291 | 0.1283 | 0.5 |
| 22 | 1.29 | 9.4 | 0.282 | 0.1313 | 0.4 |
| 23 | 1.33 | 9.4 | 0.230 | 0.1402 | 0.3 |
| 24 | 1.35 | 9.4 | 0.233 | 0.1472 | 0.2 |
| 25 | 1.38 | 9.4 | 0.188 | 0.1522 | 0.2 |
| 26 | 1.41 | 9.4 | 0.267 | 0.1546 | 0.3 |
| 27 | 1.45 | 9.4 | 0.244 | 0.1557 | 0.2 |
| 28 | 1.48 | 9.4 | 0.259 | 0.1533 | 0.3 |
| 29 | 1.51 | 9.4 | 0.216 | 0.1545 | 0.2 |
| 30 | 1.54 | 9.4 | 0.220 | 0.1701 | 0.2 |
| 31 | 1.57 | 9.4 | 0.236 | 0.1724 | 0.2 |
| 32 | 1.60 | 9.4 | 0.260 | 0.1748 | 0.2 |
| 33 | 1.63 | 9.4 | 0.233 | 0.1707 | 0.2 |
| 34 | 1.66 | 9.4 | 0.225 | 0.1729 | 0.2 |
| 35 | 1.69 | 9.4 | 0.185 | 0.1823 | 0.1 |
| 36 | 1.72 | 9.4 | 0.208 | 0.1835 | 0.2 |
| 37 | 1.75 | 9.4 | 0.234 | 0.1780 | 0.2 |
| 38 | 1.79 | 9.4 | 0.258 | 0.1918 | 0.2 |
| 39 | 1.82 | 9.4 | 0.256 | 0.1876 | 0.2 |
| 40 | 1.85 | 9.4 | 0.220 | 0.2057 | 0.2 |
| 41 | 1.89 | 9.4 | 0.210 | 0.1998 | 0.1 |
| 42 | 1.92 | 9.4 | 0.205 | 0.2100 | 0.1 |
| 43 | 1.95 | 9.4 | 0.248 | 0.2071 | 0.2 |
| 44 | 1.98 | 9.4 | 0.228 | 0.1981 | 0.2 |
| 45 | 2.01 | 9.4 | 0.262 | 0.1930 | 0.2 |
| 46 | 2.05 | 9.4 | 0.220 | 0.2026 | 0.2 |
| 47 | 2.08 | 9.4 | 0.244 | 0.2132 | 0.2 |
| 48 | 2.12 | 9.4 | 0.242 | 0.2104 | 0.2 |
| 49 | 2.15 | 9.4 | 0.226 | 0.2175 | 0.1 |
| 50 | 2.18 | 9.4 | 0.195 | 0.2034 | 0.1 |
| 51 | 2.22 | 9.4 | 0.289 | 0.2119 | 0.2 |
| 52 | 2.26 | 9.4 | 0.219 | 0.2024 | 0.1 |
| 53 | 2.29 | 9.4 | 0.256 | 0.2070 | 0.2 |
| 54 | 2.32 | 9.4 | 0.198 | 0.2028 | 0.1 |
| 55 | 2.36 | 9.4 | 0.192 | 0.2117 | 0.1 |
| 56 | 2.39 | 9.4 | 0.213 | 0.2128 | 0.1 |
| 57 | 2.43 | 9.4 | 0.180 | 0.2282 | 0.1 |
| 58 | 2.46 | 9.4 | 0.254 | 0.2330 | 0.2 |
| 59 | 2.50 | 9.4 | 0.183 | 0.2146 | 0.1 |
| 60 | 2.53 | 9.4 | 0.204 | 0.2277 | 0.1 |
| 61 | 2.57 | 9.3 | 0.238 | 0.2454 | 0.1 |
| 62 | 2.60 | 9.3 | 0.261 | 0.2497 | 0.2 |
| 63 | 2.65 | 9.3 | 0.270 | 0.2755 | 0.2 |
| 64 | 2.69 | 9.3 | 0.262 | 0.3007 | 0.2 |
| 65 | 2.73 | 9.3 | 0.230 | 0.3118 | 0.1 |
| 66 | 2.77 | 9.3 | 0.232 | 0.3297 | 0.1 |
| 67 | 2.80 | 9.3 | 0.237 | 0.3601 | 0.1 |
| 68 | 2.84 | 9.3 | 0.262 | 0.3514 | 0.1 |
| 69 | 2.88 | 9.3 | 0.245 | 0.3287 | 0.1 |
| 70 | 2.91 | 9.3 | 0.229 | 0.3523 | 0.1 |
| 71 | 2.97 | 9.3 | 0.166 | 0.3382 | 0.0 |
| 72 | 3.01 | 9.3 | 0.183 | 0.3468 | 0.1 |
| 73 | 3.17 | 9.3 | 0.178 | 0.5446 | 0.0 |
| 74 | 3.23 | 9.3 | 0.169 | 0.5658 | 0.0 |
| 75 | 3.29 | 9.3 | 0.220 | 0.6014 | 0.0 |
| 76 | 3.33 | 9.3 | 0.243 | 0.5537 | 0.1 |
| 77 | 3.48 | 9.2 | 0.356 | 0.4532 | 0.2 |
| 78 | 3.55 | 9.2 | 0.245 | 0.5027 | 0.1 |
| 79 | 3.59 | 9.2 | 0.242 | 0.5282 | 0.1 |
| 80 | 3.63 | 9.2 | 0.163 | 0.5926 | 0.0 |
| 81 | 3.67 | 9.2 | 0.224 | 0.5868 | 0.1 |
| 82 | 3.75 | 9.2 | 0.204 | 0.4625 | 0.1 |
| 83 | 3.80 | 9.2 | 0.201 | 0.4522 | 0.1 |
| 84 | 3.88 | 9.2 | 0.218 | 0.4931 | 0.1 |
| 85 | 4.05 | 9.2 | 0.419 | 0.4694 | 0.2 |
| 86 | 4.10 | 9.1 | 0.427 | 0.4549 | 0.2 |
| 87 | 4.16 | 9.1 | 0.538 | 0.4502 | 0.4 |
| 88 | 4.21 | 9.1 | 0.492 | 0.4645 | 0.3 |
| 89 | 4.27 | 9.1 | 0.282 | 0.3131 | 0.2 |
| 90 | 4.32 | 9.1 | 0.314 | 0.3282 | 0.2 |
| 91 | 4.35 | 9.1 | 0.324 | 0.3227 | 0.2 |
| 92 | 4.39 | 9.1 | 0.309 | 0.3658 | 0.2 |
| 93 | 4.45 | 9.1 | 0.234 | 0.2954 | 0.1 |
| 94 | 4.50 | 9.1 | 0.317 | 0.3217 | 0.2 |
| 95 | 4.54 | 9.1 | 0.238 | 0.3455 | 0.1 |
| 96 | 4.60 | 9.1 | 0.139 | 0.2583 | 0.1 |
| 97 | 4.64 | 9.1 | 0.187 | 0.2853 | 0.1 |
| 98 | 4.67 | 9.0 | 0.209 | 0.3081 | 0.1 |
| 99 | 4.73 | 9.0 | 0.246 | 0.3329 | 0.1 |
| 100 | 4.80 | 9.0 | 0.200 | 0.4754 | 0.1 |
| 101 | 4.84 | 9.0 | 0.246 | 0.4419 | 0.1 |
| 102 | 4.88 | 9.0 | 0.268 | 0.5315 | 0.1 |
| 103 | 4.94 | 9.0 | 0.220 | 0.5172 | 0.1 |
| 104 | 4.98 | 9.0 | 0.250 | 0.5153 | 0.1 |
| 105 | 5.02 | 9.0 | 0.239 | 0.4955 | 0.1 |
| 106 | 5.06 | 9.0 | 0.239 | 0.5036 | 0.1 |
| 107 | 5.09 | 9.0 | 0.223 | 0.4808 | 0.1 |
| 108 | 5.12 | 9.0 | 0.220 | 0.4601 | 0.1 |
| 109 | 5.16 | 9.0 | 0.251 | 0.4456 | 0.1 |
| 110 | 5.19 | 9.0 | 0.273 | 0.4232 | 0.1 |
| 111 | 5.23 | 8.9 | 0.287 | 0.3790 | 0.1 |
| 112 | 5.26 | 8.9 | 0.270 | 0.3537 | 0.1 |
| 113 | 5.29 | 8.9 | 0.257 | 0.3353 | 0.1 |
| 114 | 5.33 | 8.9 | 0.239 | 0.3419 | 0.1 |
| 115 | 5.36 | 8.9 | 0.257 | 0.3126 | 0.1 |
| 116 | 5.40 | 8.9 | 0.219 | 0.3161 | 0.1 |
| 117 | 5.43 | 8.9 | 0.215 | 0.3052 | 0.1 |
| 118 | 5.45 | 8.9 | 0.213 | 0.3064 | 0.1 |
| 119 | 5.48 | 8.9 | 0.204 | 0.3089 | 0.1 |
| 120 | 5.52 | 8.9 | 0.272 | 0.3282 | 0.1 |
| 121 | 5.55 | 8.9 | 0.242 | 0.3327 | 0.1 |
| 122 | 5.59 | 8.9 | 0.290 | 0.3442 | 0.1 |
| 123 | 5.63 | 8.9 | 0.280 | 0.3528 | 0.1 |
| 124 | 5.68 | 8.9 | 0.294 | 0.3440 | 0.2 |
| 125 | 5.73 | 8.8 | 0.323 | 0.3602 | 0.2 |
| 126 | 5.77 | 8.8 | 0.321 | 0.3453 | 0.2 |
| 127 | 5.82 | 8.8 | 0.201 | 0.3255 | 0.1 |
| 128 | 5.86 | 8.8 | 0.256 | 0.3302 | 0.1 |
| 129 | 5.90 | 8.8 | 0.222 | 0.3529 | 0.1 |
| 130 | 5.94 | 8.8 | 0.218 | 0.3108 | 0.1 |
| 131 | 6.01 | 8.8 | 0.305 | 0.3819 | 0.2 |
| 132 | 6.08 | 8.8 | 0.400 | 0.4097 | 0.2 |
| 133 | 6.15 | 8.7 | 0.315 | 0.4254 | 0.1 |
| 134 | 6.23 | 8.7 | 0.323 | 0.4881 | 0.1 |
| 135 | 6.32 | 8.7 | 0.336 | 0.4852 | 0.2 |
| 136 | 6.40 | 8.7 | 0.269 | 0.5339 | 0.1 |
| 137 | 6.48 | 8.7 | 0.348 | 0.5511 | 0.1 |
| 138 | 6.62 | 8.6 | 0.319 | 0.5225 | 0.1 |
| 139 | 6.73 | 8.6 | 0.338 | 0.5734 | 0.1 |
| 140 | 6.80 | 8.6 | 0.386 | 0.5534 | 0.1 |
| 141 | 6.87 | 8.6 | 0.323 | 0.5532 | 0.1 |
| 142 | 6.99 | 8.5 | 0.337 | 0.6177 | 0.1 |
| 143 | 7.17 | 8.5 | 0.517 | 0.5291 | 0.3 |
| 144 | 7.27 | 8.5 | 0.466 | 0.5327 | 0.3 |
| 145 | 9.89 | 7.7 | 0.014 | the rule fails | 0.0 |
| 146 | 9.96 | 7.7 | 0.033 | the rule fails | 0.0 |
| 147 | 9.97 | 7.7 | 0.041 | the rule fails | 0.0 |
| 148 | 10.00 | 7.7 | 0.026 | the rule fails | 0.0 |
| 149 | 10.13 | 7.7 | 0.077 | 0.4639 | 0.0 |
| 150 | 10.17 | 7.6 | 0.198 | 0.2504 | 0.1 |
| 151 | 10.21 | 7.6 | 0.162 | 0.2001 | 0.1 |
| 152 | 10.25 | 7.6 | 0.190 | 0.1676 | 0.1 |
| 153 | 10.27 | 7.6 | 0.191 | 0.1740 | 0.1 |
| 154 | 10.31 | 7.6 | 0.101 | 0.2873 | 0.0 |
| 155 | 10.33 | 7.6 | 0.128 | 0.3001 | 0.0 |
| 156 | 10.39 | 7.6 | 0.175 | 0.1996 | 0.1 |
| 157 | 10.42 | 7.6 | 0.128 | 0.2952 | 0.0 |
| 158 | 10.44 | 7.6 | 0.175 | 0.2468 | 0.1 |
| 159 | 10.48 | 7.5 | 0.195 | 0.2107 | 0.1 |
| 160 | 10.52 | 7.5 | 0.289 | 0.1725 | 0.4 |
| 161 | 10.61 | 7.5 | 0.209 | 0.2414 | 0.1 |
| 162 | 10.64 | 7.5 | 0.235 | 0.2795 | 0.1 |
| 163 | 10.69 | 7.5 | 0.167 | 0.2037 | 0.1 |
| 164 | 10.80 | 7.4 | 0.285 | 0.1561 | 0.3 |
| 165 | 10.94 | 7.4 | 0.162 | 0.2859 | 0.1 |
| 166 | 10.96 | 7.4 | 0.159 | 0.3210 | 0.0 |
| 167 | 11.00 | 7.4 | 0.114 | 0.4420 | 0.0 |
| 168 | 11.02 | 7.4 | 0.139 | 0.3775 | 0.0 |

The heat capacity comes to 1.50 MJ/(m³ K), and the last column to 0.0761 W/(m K). The mean mode moves at 0.27 km/s and has a width of 0.36 THz, against a mean spacing between branches of 11.05/168 = 0.066 THz. Weighted by the particle conductivity, the median speed is 0.96 km/s, the median lifetime 2.4 ps and the median mean free path 2.3 nm.

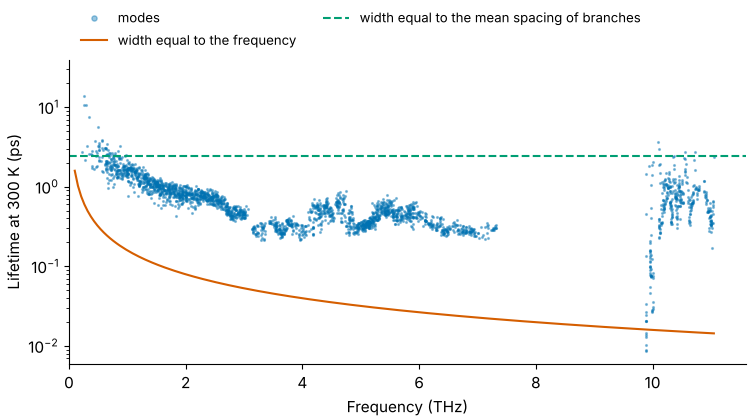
The lifetimes at 300 K of 2,500 modes of S35, picked at random from the mesh's distinct wave vectors. Modes below the dashed line overlap their neighbours, as do some above it where branches crowd. Below the solid line a mode would hardly oscillate, and 6 of those drawn lie there. The short lifetimes in flat branches from 9.9 THz up are probably artefacts of the rule for isotopes, which fails there.

#### The conductivity

Conductivities are in W/(m K). x, y and z are the Cartesian axes in which the conventional cell's unit vectors are a = (1.000, 0.000, 0.000), b = (0.073, 0.997, 0.000), c = (0.249, 0.213, 0.945).

| T (K) | xx | yy | zz | yz | xz | xy | Mean as particles | Mean between branches | Mean in total | Width ÷ frequency, capped at 100%, mean by heat capacity |
| --- | --- | --- | --- | --- | --- | --- | --- | --- | --- | --- |
| 50 | 0.592 | 0.568 | 0.542 | −0.046 | −0.024 | 0.090 | 0.459 | 0.108 | 0.567 | 1.6% |
| 100 | 0.429 | 0.410 | 0.395 | −0.013 | −0.013 | 0.041 | 0.221 | 0.191 | 0.412 | 3.1% |
| 150 | 0.388 | 0.377 | 0.365 | −0.004 | −0.011 | 0.028 | 0.149 | 0.228 | 0.377 | 4.5% |
| 200 | 0.367 | 0.362 | 0.352 | 0.000 | −0.010 | 0.023 | 0.112 | 0.248 | 0.360 | 5.8% |
| 300 | 0.344 | 0.347 | 0.340 | 0.003 | −0.009 | 0.017 | 0.076 | 0.267 | 0.343 | 8.5% |
| 400 | 0.331 | 0.339 | 0.335 | 0.005 | −0.009 | 0.015 | 0.058 | 0.277 | 0.335 | 11.3% |
| 500 | 0.322 | 0.334 | 0.333 | 0.006 | −0.008 | 0.013 | 0.046 | 0.283 | 0.330 | 14.0% |
| 600 | 0.316 | 0.331 | 0.332 | 0.006 | −0.008 | 0.012 | 0.039 | 0.288 | 0.326 | 16.8% |
| 750 | 0.310 | 0.328 | 0.332 | 0.006 | −0.007 | 0.011 | 0.031 | 0.292 | 0.323 | 20.9% |
| 900 | 0.305 | 0.326 | 0.332 | 0.005 | −0.007 | 0.011 | 0.026 | 0.295 | 0.321 | 25.1% |

At 300 K the principal values are 0.323, 0.344 and 0.363, and the terms between branches give 78% of the mean. From 300 to 600 K the mean goes as T to the power −0.07, where particles with a classical heat capacity would give −1. The value at 50 K hangs on few modes, and is the least sure.

With the heat capacity C, the mean conductivity gives the diffusivity κ/C, which sets how fast a change of temperature spreads, and the effusivity √(κC), which sets how much heat a surface takes up.

| T (K) | κ (W/(m K)) | C (MJ/(m³ K)) | Diffusivity (mm²/s) | Effusivity (W √s/(m² K)) |
| --- | --- | --- | --- | --- |
| 100 | 0.412 | 1.10 | 0.374 | 670 |
| 300 | 0.343 | 1.50 | 0.229 | 720 |
| 600 | 0.326 | 1.57 | 0.208 | 720 |

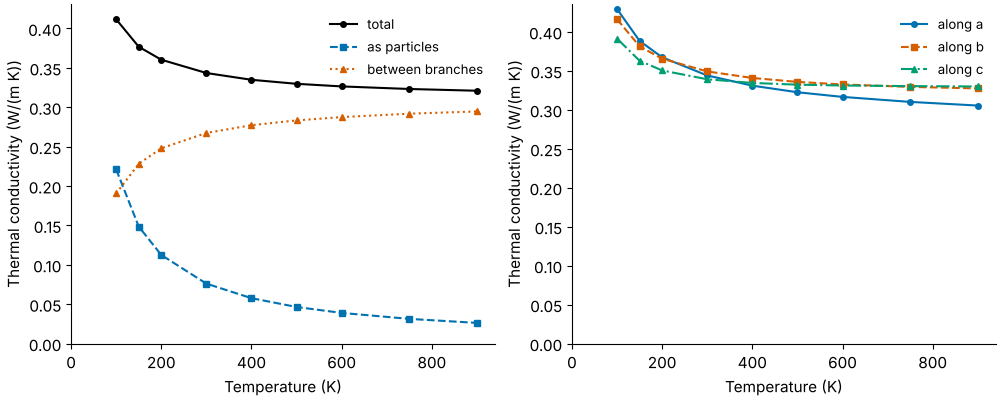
The lattice's thermal conductivity of S35, from the first run (on a mesh, with Lorentzian lines), as the mean over directions with its two parts (left), and in total along the conventional cell's axes (right).

#### Which phonons carry it

| Frequency (THz) | Particle conductivity at 300 K (mW/(m K)) |
| --- | --- |
| 0.00 to 0.55 | 31.9 |
| 0.55 to 1.11 | 22.1 |
| 1.11 to 1.66 | 5.6 |
| 1.66 to 2.21 | 2.8 |
| 2.21 to 2.76 | 2.1 |
| 2.76 to 3.32 | 0.7 |
| 3.32 to 3.87 | 0.6 |
| 3.87 to 4.42 | 1.9 |
| 4.42 to 4.97 | 1.1 |
| 4.97 to 5.53 | 1.6 |
| 5.53 to 6.08 | 1.6 |
| 6.08 to 6.63 | 0.9 |
| 6.63 to 7.18 | 0.7 |
| 7.18 to 7.74 | 0.4 |
| 7.74 to 8.29 | 0.0 |
| 8.29 to 8.84 | 0.0 |
| 8.84 to 9.39 | 0.0 |
| 9.39 to 9.95 | 0.0 |
| 9.95 to 10.50 | 0.9 |
| 10.50 to 11.05 | 1.1 |

| Mean free path up to (nm) | Share of the particle conductivity |
| --- | --- |
| 0.060 | 0.4% |
| 0.12 | 3.6% |
| 0.24 | 14.5% |
| 0.48 | 26.1% |
| 0.96 | 36.5% |
| 1.9 | 47.4% |
| 3.9 | 63.6% |
| 7.7 | 78.3% |
| 15 | 87.5% |
| 31 | 94.0% |

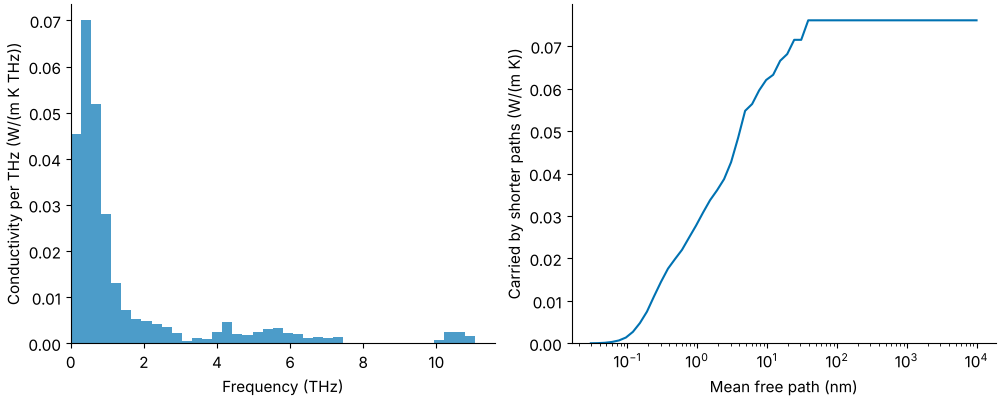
Which phonons of S35 carry the particle part of the conductivity at 300 K, by frequency (left) and accumulated over mean free path (right). Half of it comes from under 0.6 THz, and half from paths shorter than 2.3 nm.

Walls a distance L apart add a rate of about v/L to each mode. This is the mean conductivity with them, taking the terms between branches as unchanged, beside that of an isotopically pure crystal.

| T (K) | Large crystal | L = 10 nm | L = 30 nm | L = 100 nm | L = 1,000 nm | No isotopes |
| --- | --- | --- | --- | --- | --- | --- |
| 100 | 0.412 | 0.311 | 0.349 | 0.381 | 0.407 | 0.416 |
| 300 | 0.343 | 0.324 | 0.334 | 0.340 | 0.343 | 0.348 |
| 600 | 0.326 | 0.320 | 0.323 | 0.325 | 0.326 | 0.329 |

#### Convergence

At 300 K, as means over directions in W/(m K):

| Run | Wave vectors | Range of the constants (Å) | As particles | Between branches | Total |
| --- | --- | --- | --- | --- | --- |
| Main | 72 | 6.31 | 0.076 | 0.267 | 0.343 |
| Coarser mesh | 24 | 6.31 | 0.054 | 0.268 | 0.322 |
| Coarser mesh and shorter range | 24 | 5.17 | 0.050 | 0.267 | 0.317 |

The runs' differences give an error bar on the mean at 300 K. Where the finer mesh gives more, what a mesh misses is taken to go as its spacing.

| Source | Arithmetic | Change (W/(m K)) |
| --- | --- | --- |
| Mesh, carried on to an endless one | (0.343 − 0.322)/(∛(72/24) − 1) | 0.047 |
| Range of the constants | 0.317 − 0.322 | −0.005 |

The root of the sum of their squares is 0.047 W/(m K).

A finite mesh misses the longest sound waves, and relaxation times treat collisions that keep the crystal momentum as if they resisted the flow. Both tend to make the value too low, and leaving out four-phonon scattering and defects makes it too high.

### The polymorph's values

At 300 K the mean is 0.34 ± 0.05 W/(m K). That bar is the mean's alone, and covers the mesh and the range of the third-order constants, but those constants weren't tested against DFT for S35. It doesn't cover the harmonic supercell's size, four-phonon scattering, the shift of frequencies with temperature or defects, which may matter more.

At 300 K S35 conducts 0.344, 0.349 and 0.339 W/(m K) along its conventional axes a, b and c. Half of its particle part comes from mean free paths under 2.3 nm, and grains of 30 nm would bring the mean down to 0.334 W/(m K).

The formula for the coherence counts beating within one layer, chain or molecular unit as flow, even where no force joins that unit to the next. So it can overstate the conductivity across weak bonds, and with it the mean, which the bar doesn't cover. In S35 the modes' widths at 300 K average 9% of their frequencies, counting none as over 100%, and modes wider than their frequency hold 0.0% of the heat capacity. The theory takes the widths to be small, so the value is far rougher than its bar. In S35 49% of the rms force at 600 K isn't harmonic, so its values at that temperature and above are rough. For Pb in S35 42% of the rms force isn't harmonic at 300 K, so that element's motion is rough from there. No separate long-range electric term is added to the phonons, so the splitting of longitudinal from transverse optical modes is missing at Γ and rough near it. The values are for a perfect crystal, and assume that the phase survives at each temperature.

The terms between branches here have Lorentzian lines, which overstate the pairs of modes that lie far apart in frequency. A rough test took the modes as damped oscillators instead, with 16 wave vectors, a small supercell and the widths found before. At 300 K it lowers the mean conductivity of S35 by 5%, or 7% in the worst direction. So the values with Lorentzians are probably too high by about that much, which their bars don't cover.

Further known sources of error: the mesh of k-points or wave vectors.

